# Simulated properties of MnSn4HN3, polymorph S1686

The nominal charges in MnSn4HN3 are Mn +2, Sn +2, H -1 and N -3. A structure search gave the polymorphs and their orderings their names. “The learned potential” is the interatomic potential of that search. Our DFT code, like VASP, is a plane-wave DFT code. These logs supplement a report on the compound, whose other calculations supply the inputs that aren't derived here.

S1686, an ordered state, as partly relaxed in r²SCAN+rVV10 with no U, in fractional coordinates:
P1; a 3.273, b 5.757, c 18.789, α 83.2, β 89.9, γ 90.0
Mn 0.327 0.434 0.494
Mn 0.818 0.931 0.499
Sn 0.349 0.615 0.804
Sn 0.829 0.049 0.164
Sn 0.825 0.660 0.350
Sn 0.793 0.204 0.624
Sn 0.295 0.128 0.763
Sn 0.329 0.549 0.166
Sn 0.321 0.158 0.351
Sn 0.406 0.688 0.641
H 0.330 0.271 0.053
H 0.830 0.751 0.053
N 0.834 0.033 0.942
N 0.330 0.242 0.108
N 0.827 0.615 0.468
N 0.831 0.215 0.955
N 0.830 0.737 0.108
N 0.318 0.110 0.468
Mn has 3 N at 1.97–1.98 Å; Sn has 0 to 3 N at 2.18–2.20 Å; H–N contacts of 1.02 Å; N–N contacts of 1.10 Å.
By those neighbours, the Mn polyhedra share corners with one another and form sheets; the Sn polyhedra share corners with one another and form isolated groups and sheets. All the bonds between cations and anions together form isolated groups and sheets.

A calculation below may use another cell or other axes, or relax the structure again.

## Magnetism of MnSn4HN3, polymorph S1686

These runs look for the magnetic ground state. They fix a Hubbard U, try several fillings of the open shells, and go on to compare spin orders where there are any to compare.

Starting structure, polymorph S1686, from a relaxation in r²SCAN+rVV10 that didn't meet its tolerances
atoms  volume (Å³ an atom)
18     19.530

Our DFT code, linear response in r²SCAN+U, polymorph S1686, in a first state, with U in = Mn 4.0 eV, cell repeated 2×2×1
Crystal: 72 atoms, lattice volume = 1406.141 Å³
Mn (atom 8 and its equivalents): n₀ = 5.2196, χ₀ = -0.1523 eV⁻¹, χ = -0.0825 eV⁻¹, U = 5.547 eV
Mn (atom 9 and its equivalents): n₀ = 5.2196, χ₀ = -0.1506 eV⁻¹, χ = -0.0824 eV⁻¹, U = 5.492 eV

Our DFT code, linear response in r²SCAN+U, polymorph S1686, in the lowest state of the search below, with U in = Mn 5.52 eV, cell repeated 2×2×1
Crystal: 72 atoms, lattice volume = 1406.141 Å³
Mn (atom 8 and its equivalents): n₀ = 5.1947, χ₀ = -0.1174 eV⁻¹, χ = -0.0708 eV⁻¹, U = 5.610 eV
Mn (atom 9 and its equivalents): n₀ = 5.1943, χ₀ = -0.1163 eV⁻¹, χ = -0.0707 eV⁻¹, U = 5.535 eV



Occupation-matrix control in r²SCAN+U, polymorph S1686, Mn with 5 electrons: 5 of 5 starts converged (the shell has 1 high-spin filling), and the lowest 5 are listed
start                        above lowest (eV an ion)  gap (eV)  moments (μB)
↑ z2 xz yz x2-y2 xy, ↓ none  0.0000                    0.00      N |m| 0.00 to 0.24 Mn +3.85,+3.86
↑ z2 yz x2-y2 xy, ↓ z2       0.0000                    0.00      N |m| 0.00 to 0.24 Mn +3.85,+3.86
↑ z2 yz x2-y2 xy, ↓ x2-y2    0.0000                    0.00      N |m| 0.00 to 0.24 Mn +3.85,+3.86
↑ z2 x2-y2 xy, ↓ z2 x2-y2    2.2173                    0.00      Mn +0.98,+1.02
↑ z2 yz x2-y2, ↓ z2 x2-y2    2.2384                    0.00      N |m| 0.00 to 0.11 Mn +0.93,+1.03 Sn |m| 0.00 to 0.10

Our DFT code, U-ramping in r²SCAN+U, polymorph S1686 (some columns)
ramp step   1: up U = 0.0000 eV  F+E_penalty+E_count = -58456.96639129 eV  (n_scf = 29, accepted)
ramp step   2: up U = 0.2500 eV  F+E_penalty+E_count = -58456.76006624 eV  (n_scf = 12, accepted)
ramp step   3: up U = 0.5000 eV  F+E_penalty+E_count = -58456.56023442 eV  (n_scf = 12, accepted)
ramp step   4: up U = 1.0000 eV  F+E_penalty+E_count = -58456.17821364 eV  (n_scf = 13, accepted)
ramp step   5: up U = 1.5000 eV  F+E_penalty+E_count = -58455.81796372 eV  (n_scf = 13, accepted)
ramp step   6: up U = 2.2500 eV  F+E_penalty+E_count = -58455.31460850 eV  (n_scf = 13, accepted)
ramp step   7: up U = 3.0000 eV  F+E_penalty+E_count = -58454.85130201 eV  (n_scf = 13, accepted)
ramp step   8: up U = 3.7500 eV  F+E_penalty+E_count = -58454.42393830 eV  (n_scf = 13, accepted)
ramp step   9: up U = 4.5000 eV  F+E_penalty+E_count = -58454.02916601 eV  (n_scf = 13, accepted)
ramp step  10: up U = 5.2500 eV  F+E_penalty+E_count = -58453.66429028 eV  (n_scf = 13, accepted)
ramp step  11: up U = 5.5200 eV  F+E_penalty+E_count = -58453.53980577 eV  (n_scf = 11, accepted)

The routes to the ground state at that U, polymorph S1686. Each is named for its start, which the run is free to leave. The fillings tried have the nominal charge's count of electrons, or one within an electron of it. Where none of them beat the state that the search began with, an element's lowest filling is that state's
route                          E (eV)        gap (eV)  moments (μB)
lowest of all                  -58453.53723  0.0       N +0.00,+0.00,-0.24,+0.00,+0.00,-0.22 Mn +3.85,+3.86
each element's lowest filling  -58453.53722  0.0       N +0.00,+0.00,-0.24,+0.00,+0.00,-0.22 Mn +3.85,+3.86
Our code's search              -58453.53723  0.0       N +0.00,+0.00,-0.24,+0.00,+0.00,-0.22 Mn +3.85,+3.86
U-ramping                      -58453.53723  0.0       N +0.00,+0.00,-0.24,+0.00,+0.00,-0.22 Mn +3.85,+3.86

The state that goes on, after relaxation of the cell and atoms in r²SCAN+U+D4, polymorph S1686
state      atoms  volume (Å³ an atom)  space group  E (eV)        gap (eV)  moments (μB)
filling 1  18     21.05                P1           -58455.71929  0.0       N +0.00,+0.00,-0.14,+0.00,+0.00,-0.14 Mn +4.06,+4.05

The primitive cell to which the supercells and wavevectors below refer, and its spins, polymorph S1686
a =   3.2903  -0.0069   0.0165  (Å; length 3.290)
b =  -0.0050   5.9410   0.0097  (Å; length 5.941)
c =   0.1751   2.2565  19.3877  (Å; length 19.519)
element  fractional position   moment (μB)
Mn       0.3001 0.4159 0.4986  +4.06
Mn       0.7941 0.9225 0.4988  +4.05

Collinear spin orders in r²SCAN+U, polymorph S1686: the lowest 14 of 53, each against parallel spins in its own supercell (rows of the matrix on the primitive cell)
supercell    spins     above parallel (meV a primitive cell)  gap (eV)
101/011/002  uddu      -1.203                                 0.00
102/012/004  uuuduudu  -0.642                                 0.00
102/012/004  uuuuuudd  1.300                                  0.00
101/011/002  uudd      2.549                                  0.00
100/011/003  uuduud    7.401                                  0.00
101/012/003  uuuddu    7.878                                  0.00
101/011/003  uuuudd    9.542                                  0.00
100/011/003  uuuudd    11.624                                 0.00
101/011/003  uuuddu    18.523                                 0.00
101/012/003  uuuudd    18.593                                 0.00
100/011/003  uuuddu    21.768                                 0.00
100/012/004  uuuuuudd  24.486                                 0.00
101/012/003  uududd    29.458                                 0.00
101/011/003  ududdu    31.657                                 0.00

The order that is called the lowest from here on, polymorph S1686
uddu in 101/011/002

Heisenberg fit, E = −Σ J s·s′ over pairs of unit spins within 13.5 Å, polymorph S1686: 53 orders, rms energy 51.533 meV, rms miss of an order that is left out 19.903 meV
pair   distance (Å)  pairs a cell  J (meV)         error (meV)
Mn–Mn  3.29–3.29     2             -0.414          2.097
Mn–Mn  3.36–3.37     2             2.554           2.566
Mn–Mn  3.42–3.44     2             9.195           2.590
Mn–Mn  5.73–5.76     3             1.613           1.695
Mn–Mn  5.81–5.81     1             0.255           2.992
Mn–Mn  5.94–5.94     2             -2.254          1.731
Mn–Mn  6.58–6.58     2             3.888           1.296
Mn–Mn  6.78–6.80     4             3.560           1.050
Mn–Mn  8.72–8.74     3             not determined
Mn–Mn  8.79–8.79     1             not determined
Mn–Mn  8.85–8.88     4             not determined
Mn–Mn  9.02–9.02     2             not determined
Mn–Mn  9.09–9.11     2             not determined
Mn–Mn  9.87–9.87     2             not determined
Mn–Mn  10.15–10.16   2             not determined
Mn–Mn  10.20–10.24   2             not determined
Mn–Mn  11.51–11.54   4             not determined
Mn–Mn  11.87–11.89   5             not determined
Mn–Mn  11.93–11.93   1             not determined
Mn–Mn  12.09–12.13   3             not determined
Mn–Mn  12.19–12.19   1             not determined
Mn–Mn  12.32–12.34   4             not determined
Mn–Mn  13.16–13.16   2             not determined

Our DFT code, HSE06, polymorph S1686, the lowest order, run in supercell 101/011/002
Crystal: 36 atoms, lattice volume = 757.801 Å³
Magnetization: 0.4445 μB (174.2223 up, 173.7777 down)
Absolute magnetization: 19.3380 μB (∫|ρ↑−ρ↓|, with the PAW one-centre terms)
E sigma→0 (E₀):  -116711.694969 eV

Our DFT code, HSE06, polymorph S1686, a rival (uu in 100/010/001), run in supercell 101/011/002
Crystal: 36 atoms, lattice volume = 757.801 Å³
Magnetization: 18.6664 μB (183.3332 up, 164.6668 down)
Absolute magnetization: 19.9284 μB (∫|ρ↑−ρ↓|, with the PAW one-centre terms)
E sigma→0 (E₀):  -116711.373901 eV

That rival above the lowest order, polymorph S1686. It is the closest among the orders that fit one supercell with the lowest, kept their moments before the hybrid and differ from it in the fitted pairs' alignments. The hybrid's difference is rounded to a hundredth of a meV
functional  meV a primitive cell
r²SCAN+U    1.203
HSE06       160.530
other orders that lie below that rival in r²SCAN+U and weren't run in HSE06: 1, the nearest within 0.561 meV of the lowest
a hybrid run here has next to no gap, so its net moment needn't follow its count of spins, and the difference can include a change of band filling

Classical Monte Carlo on the fitted couplings, without anisotropy, polymorph S1686. Those that aren't determined keep the damped fit's own values. The order parameter m is the root of the spins' share in their strongest wavevector, and the other columns are the largest cell's. χ is from the net moment's mean square with nothing subtracted, so in a cell with a net moment it grows with the cell
T (K)  m, 384 spins  m, 1440 spins  m, 2912 spins  C (k_B a spin)  χ (μB/T a spin)  net moment / saturation  wavevector
5.82   0.954         0.781          0.786          0.78            124              0.257                    0 0 0.5
7.73   0.841         0.806          0.702          0.96            157              0.335                    0 0 0.25
10     0.843         0.714          0.871          0.96            158              0.381                    0 0 0.25
12.7   0.788         0.842          0.715          0.95            207              0.492                    0 0 0.25
16.8   0.834         0.841          0.627          1.06            150              0.482                    0 0 0.25
20.8   0.816         0.707          0.831          0.95            21.1             0.191                    0 0 0.25
27.6   0.834         0.731          0.678          1.08            31.9             0.282                    0 0 0.25
36.6   0.842         0.739          0.641          1.21            60.1             0.450                    0 0 0.25
48.6   0.743         0.668          0.651          1.31            17.1             0.263                    0 0 0.25
60.1   0.726         0.634          0.580          1.15            31.9             0.418                    0 0 0.25
77     0.667         0.587          0.589          1.06            12.3             0.279                    0 0 0.25
98.7   0.575         0.502          0.460          1.54            10.8             0.299                    0 0 0.5
131    0.356         0.272          0.220          1.80            1.57             0.129                    0 0 0.25
162    0.210         0.134          0.103          0.59            0.227            0.054                    0 0 0.25
215    0.173         0.102          0.076          0.22            0.0579           0.031                    0 0.071 0
285    0.164         0.093          0.068          0.11            0.0295           0.026                    0 0.071 0

Peaks in that Monte Carlo, polymorph S1686
spins  peak of m's variance (K)  maximum of smoothed C (K)  its height (k_B a spin)
384    33.35                     114                        1.76
1440   19.04                     122                        1.99
2912   18.19                     122                        2.01
peak of m's variance for 8 sets of couplings drawn from the fit's errors, each cooled through half as many temperatures, 384 spins (K): 20.69, 26.63, 8.3, 26.56, 8.64, 20.12, 24.94, 13.25
their standard deviation (K): 7.64
m at the lowest temperature (2 K), from the smallest cell to the largest: 0.922, 0.839, 0.742
the largest cell's strongest wavevector at the 24 temperatures below the peak: 0 0 0.25 at 17; 0 0 0.5 at 5; 0 0 0 at 2
its highest m there: 0.871
m stays large well above the peak of its variance, so that peak may lie below the temperature at which the order is lost
changes of that wavevector where m > 0.7: 4.71–5.0 K, [0.0, 0.0, 0.25] to [0.0, 0.0, 0.5]; 5.82–6.71 K, [0.0, 0.0, 0.5] to [0.0, 0.0, 0.25]; 12.68–14.61 K, [0.0, 0.0, 0.25] to [0.0, 0.0, 0.0]; 14.61–18.06 K, [0.0, 0.0, 0.0] to [0.0, 0.0, 0.5]

The lowest order after its own relaxation in r²SCAN+U+D4, polymorph S1686. A supercell has its own k-mesh, so this energy doesn't compare with the primitive cell's
state         atoms  volume (Å³ an atom)  space group  E (eV)         gap (eV)  moments (μB)
lowest order  36     20.705               P1           -116911.50602  0.0       N |m| 0.00 to 0.13 Mn +3.97,-3.97,-3.96,+3.98



Our DFT code, the lowest of the runs with spin–orbit coupling, polymorph S1686. Fully relativistic potentials give this energy a zero of its own
Magnetization: |M| = 0.0894 μB,  M = (-0.0195, +0.0363, +0.0793) μB
E sigma→0 (E₀):  -116740.117795 eV
--- Hubbard shell moments (per corrected site; Tr N in electrons; μ in μ_B) ---
  shell 0 (Mn): Tr N=5.2021  μ_S=(-0.7964, +1.1593, +4.3596)  μ_L=(+0.0003, +0.0001, -0.0000)  μ=(-0.7960, +1.1594, +4.3595)
  shell 1 (Mn): Tr N=5.2016  μ_S=(+0.8001, -1.1667, -4.3867)  μ_L=(-0.0001, -0.0003, -0.0004)  μ=(+0.8000, -1.1670, -4.3871)
  shell 2 (Mn): Tr N=5.2017  μ_S=(+0.7958, -1.1588, -4.3579)  μ_L=(-0.0005, +0.0002, +0.0001)  μ=(+0.7953, -1.1585, -4.3578)
  shell 3 (Mn): Tr N=5.2016  μ_S=(-0.8008, +1.1675, +4.3892)  μ_L=(-0.0000, +0.0001, +0.0006)  μ=(-0.8008, +1.1676, +4.3898)

On the structure relaxed in HSE06+D4, polymorph S1686 (36 atoms, P1, 19.798 Å³ an atom). The gaps are between the points of a coarse k-mesh, and so are upper limits
method and order          E (eV)         gap (eV)  net moment (μB)  moments (μB)
HSE06+D4, lowest order    -116721.03342  0.0       0.0              N |m| 0.00 to 0.11 Mn +3.60,-3.59,-3.60,+3.59
HSE06+D4, parallel spins  -116720.34035  0.0       18.0             Mn +3.69,+3.67,+3.68,+3.67

The lowest order's own cell after that relaxation, and its moments over 0.3 μB, polymorph S1686
a =   6.6358   0.0267   0.0069  (Å; length 6.636)
b =  -3.3512  -5.6455   0.0409  (Å; length 6.565)
c =  -0.0978   3.6755 -19.1000  (Å; length 19.451)
element  fractional position   moment (μB)
Mn       0.6896 0.0840 0.5134  +3.60
Mn       0.6860 0.5807 0.5141  -3.59
Mn       0.1898 0.0840 0.5134  -3.60
Mn       0.1859 0.5806 0.5141  +3.59

### Limits

An order is the lowest only among the collinear ones that were tried, and on the one state of the open shells that they started from. Any temperature is for classical spins with fitted couplings. For an open f shell that isn't half filled, those leave out the shell's large anisotropy, and the temperature is no prediction.

## Charges and bonding of MnSn4HN3 in polymorph S1686

It is one ordered structure, in space group P1.

Bader's analysis divides space at the surfaces across which the electron density has no gradient, so that each nucleus has a basin. The basins were found in the density of all electrons, rebuilt from the projector-augmented waves, with the weights of Yu and Trinkle in critic2. The smooth valence density was then added up in them, since a grid can't resolve the cusps at the nuclei.

The cell has 18 atoms, and these vectors in Å, which fix the axes x, y and z and all fractional coordinates: a₁ = (3.2728, -0.0013, -0.0054); a₂ = (0.0048, 5.7571, 0.0104); a₃ = (0.0524, 2.1902, 18.6609). The density is that of r²SCAN+rVV10 in VASP at 600 eV, on a 10×6×2 mesh of k-points, and is tabulated on a grid of 60×96×320 points. A Hubbard U − J of 2.4 eV on the d shell of Mn is added, as calculated in VASP for this composition, chosen within the range tried to match HSE06's moment, and the structure is kept as it was relaxed, without a U and with the relaxation's own spins. That relaxation ended with no gap. The spins are in the lowest collinear order that was found for a cell of 18 atoms, with all parallel.

```
       N       E                     dE             d eps       ncg     rms          rms(c)
DAV:   1     0.470907735945E+04    0.47091E+04   -0.39984E+04 39556   0.113E+04
DAV:   2     0.194605984820E+04   -0.27630E+04   -0.24781E+04 37352   0.263E+03
DAV:   3     0.416905917811E+03   -0.15292E+04   -0.14665E+04 45608   0.967E+02
DAV:   4    -0.119727665553E+03   -0.53663E+03   -0.50832E+03 53200   0.827E+02
DAV:   5    -0.283664857115E+03   -0.16394E+03   -0.15335E+03 54360   0.549E+02
DAV:   6    -0.330451901104E+03   -0.46787E+02   -0.44701E+02 55296   0.300E+02    0.422E+01
DAV:   7    -0.282747412476E+03    0.47704E+02   -0.13452E+02 50736   0.242E+02    0.205E+01
DAV:   8    -0.282713048588E+03    0.34364E-01   -0.77273E+01 54912   0.131E+02    0.165E+01
DAV:   9    -0.284158775996E+03   -0.14457E+01   -0.13470E+01 55280   0.501E+01    0.135E+01
DAV:  10    -0.284650896271E+03   -0.49212E+00   -0.58209E+00 55272   0.299E+01    0.682E+00
DAV:  11    -0.284839946062E+03   -0.18905E+00   -0.26089E+00 55288   0.182E+01    0.478E+00
DAV:  12    -0.284795068587E+03    0.44877E-01   -0.77507E-01 54048   0.158E+01    0.240E+00
DAV:  13    -0.284849288843E+03   -0.54220E-01   -0.19027E-01 54584   0.668E+00    0.978E-01
DAV:  14    -0.284855552463E+03   -0.62636E-02   -0.57448E-02 55160   0.312E+00    0.549E-01
DAV:  15    -0.284854546029E+03    0.10064E-02   -0.27164E-02 53384   0.238E+00    0.251E-01
DAV:  16    -0.284855257702E+03   -0.71167E-03   -0.93543E-03 53992   0.124E+00    0.154E-01
DAV:  17    -0.284855572138E+03   -0.31444E-03   -0.23237E-03 55168   0.612E-01    0.935E-02
DAV:  18    -0.284855577431E+03   -0.52929E-05   -0.10290E-03 51688   0.565E-01    0.736E-02
DAV:  19    -0.284855671844E+03   -0.94412E-04   -0.30116E-04 48920   0.220E-01    0.334E-02
DAV:  20    -0.284855706375E+03   -0.34531E-04   -0.11945E-04 40704   0.126E-01    0.158E-02
DAV:  21    -0.284855719203E+03   -0.12828E-04   -0.31577E-05 25960   0.968E-02    0.771E-03
DAV:  22    -0.284855721514E+03   -0.23111E-05   -0.20319E-05 27680   0.621E-02
   1 F= -.28485572E+03 E0= -.28484656E+03  d E =-.183213E-01  mag=     8.3815
```

This is critic2's table, with the atoms in order of atomic number. Volumes are in bohr³, each of 0.14818 Å³. The last column has the valence electrons in each basin, and the columns cp, ncp and mult, which label the sites, aren't used. Nor are Pop and Lap, the sums of the whole density and its Laplacian, which the cusps spoil.

```
* Integrated atomic properties
# Integrable properties 1 to 4
# Id   cp   ncp   Name  Z   mult     Volume            Pop             Lap          electrons
  1    1    1      H    1   --   3.02999840E+01  5.75245072E-01 -4.75649210E-01  5.73645788E-01
  2    2    2      H    1   --   3.94917871E+01  5.77627635E-01  1.69517195E-01  5.76089642E-01
  3    3    3      N    7   --   1.32388268E+02  7.03430848E+00  1.63578204E-01  5.03438050E+00
  4    4    4      N    7   --   1.10153955E+02  8.49861296E+00  1.59680630E-01  6.50550174E+00
  5    5    5      N    7   --   9.40832894E+01  8.56483590E+00 -5.09948427E-01  6.55640148E+00
  6    6    6      N    7   --   1.27095415E+02  7.04260713E+00  1.13845166E-01  5.05577609E+00
  7    7    7      N    7   --   1.15561759E+02  8.49713252E+00  2.92359814E-01  6.50582438E+00
  8    8    8      N    7   --   9.34657664E+01  8.54666586E+00 -7.28887253E-01  6.54706262E+00
  9    9    9      Mn   25  --   7.47462908E+01  2.30134908E+01  4.67545682E-02  1.36979736E+01
  10   10   10     Mn   25  --   7.56427738E+01  2.34421152E+01  1.79232039E-01  1.36930687E+01
  11   11   11     Sn   50  --   2.52348070E+02  6.38274412E+01  2.10340486E+00  1.39898999E+01
  12   12   12     Sn   50  --   1.50656644E+02  4.72187184E+01 -1.33938582E-01  1.29029122E+01
  13   13   13     Sn   50  --   1.78726955E+02  4.79793552E+01 -3.04207677E-01  1.35859282E+01
  14   14   14     Sn   50  --   1.75898976E+02  4.84360427E+01 -2.91118278E-01  1.41745258E+01
  15   15   15     Sn   50  --   2.00901037E+02  4.86077607E+01 -2.80268505E-01  1.39633442E+01
  16   16   16     Sn   50  --   1.51208396E+02  4.76248358E+01  5.60974081E-01  1.29115075E+01
  17   17   17     Sn   50  --   1.79551426E+02  4.91380987E+01  1.12113359E+00  1.35883856E+01
  18   18   18     Sn   50  --   1.90053335E+02  4.96328827E+01 -2.18646222E+00  1.41377719E+01
------------------------------------------------------------------------------------------------
  Sum                            2.37227413E+03  4.98257777E+02 -1.45701229E-11  1.74000000E+02
```

critic2 took 7.1 s, reading the grids included, with 16 threads (Intel(R) Xeon(R) Processor @ 2.80GHz).

The basins hold 174.000 of the cell's 174 valence electrons, and fill 351.53 of its 351.53 Å³. An atom's charge is the valence count that the calculation gives it, less the electrons N in its basin. Its radius is that of a sphere of the basin's volume.

The moments are sums of VASP's spin density in soft-edged spheres round the atoms, as large as can be without overlapping (radii Mn 0.89 Å). They miss the spin between the spheres, so they can lie below VASP's projected moments.

| Site | Atoms | Fractional position | Valence | N | Charge (e) | Volume (Å³) | Radius (Å) | Moment in a sphere (μB) |
| --- | --- | --- | --- | --- | --- | --- | --- | --- |
| Mn1 | 1 | 0.327 0.434 0.494 | 15 | 13.698 | +1.302 | 11.08 | 1.38 | +3.65 |
| Mn2 | 1 | 0.818 0.931 0.499 | 15 | 13.693 | +1.307 | 11.21 | 1.39 | +3.67 |
| Sn1 | 1 | 0.349 0.615 0.804 | 14 | 13.990 | +0.010 | 37.39 | 2.07 | +0.01 |
| Sn2 | 1 | 0.829 0.049 0.164 | 14 | 12.903 | +1.097 | 22.33 | 1.75 | 0.00 |
| Sn3 | 1 | 0.825 0.660 0.350 | 14 | 13.586 | +0.414 | 26.48 | 1.85 | 0.00 |
| Sn4 | 1 | 0.793 0.204 0.624 | 14 | 14.175 | -0.175 | 26.07 | 1.84 | 0.00 |
| Sn5 | 1 | 0.295 0.128 0.763 | 14 | 13.963 | +0.037 | 29.77 | 1.92 | +0.01 |
| Sn6 | 1 | 0.329 0.549 0.166 | 14 | 12.912 | +1.088 | 22.41 | 1.75 | 0.00 |
| Sn7 | 1 | 0.321 0.158 0.351 | 14 | 13.588 | +0.412 | 26.61 | 1.85 | 0.00 |
| Sn8 | 1 | 0.406 0.688 0.641 | 14 | 14.138 | -0.138 | 28.16 | 1.89 | 0.00 |
| H1 | 1 | 0.330 0.271 0.053 | 1 | 0.574 | +0.426 | 4.49 | 1.02 | 0.00 |
| H2 | 1 | 0.830 0.751 0.053 | 1 | 0.576 | +0.424 | 5.85 | 1.12 | 0.00 |
| N1 | 1 | 0.834 0.033 0.942 | 5 | 5.034 | -0.034 | 19.62 | 1.67 | 0.00 |
| N2 | 1 | 0.330 0.242 0.108 | 5 | 6.505 | -1.505 | 16.32 | 1.57 | 0.00 |
| N3 | 1 | 0.827 0.615 0.468 | 5 | 6.556 | -1.556 | 13.94 | 1.49 | -0.06 |
| N4 | 1 | 0.831 0.215 0.955 | 5 | 5.056 | -0.056 | 18.83 | 1.65 | 0.00 |
| N5 | 1 | 0.830 0.737 0.108 | 5 | 6.506 | -1.506 | 17.12 | 1.60 | 0.00 |
| N6 | 1 | 0.318 0.110 0.469 | 5 | 6.547 | -1.547 | 13.85 | 1.49 | -0.05 |

For an error bar the charges were found again in r²SCAN+U with lighter settings: 500 eV, a 3×2×1 mesh, a grid of 48×80×270 points and no rVV10.

```
* Integrated atomic properties
# Integrable properties 1 to 4
# Id   cp   ncp   Name  Z   mult     Volume            Pop             Lap          electrons
  1    1    1      H    1   --   3.04417558E+01  5.66053020E-01  3.47133576E-02  5.64360933E-01
  2    2    2      H    1   --   3.98673617E+01  5.67903359E-01 -1.24859167E-01  5.66297623E-01
  3    3    3      N    7   --   1.32071553E+02  7.01949000E+00 -9.77918535E-02  5.03998980E+00
  4    4    4      N    7   --   1.10365348E+02  8.52847062E+00  7.28528704E-01  6.52119271E+00
  5    5    5      N    7   --   9.39545586E+01  8.53703767E+00  4.16739498E-02  6.55481712E+00
  6    6    6      N    7   --   1.26626793E+02  7.06864627E+00 -1.96977937E-01  5.04274547E+00
  7    7    7      N    7   --   1.15323683E+02  8.60362893E+00  1.12519168E-01  6.52145651E+00
  8    8    8      N    7   --   9.35248218E+01  8.52809911E+00 -3.38917299E-02  6.54698939E+00
  9    9    9      Mn   25  --   7.48688906E+01  2.25307496E+01 -7.21529180E-02  1.37011031E+01
  10   10   10     Mn   25  --   7.59024150E+01  2.27075084E+01 -1.14398568E-01  1.36992499E+01
  11   11   11     Sn   50  --   2.54346576E+02  5.03988828E+01  1.89709605E+00  1.40326343E+01
  12   12   12     Sn   50  --   1.49908818E+02  4.76038367E+01 -1.01276547E-01  1.28814815E+01
  13   13   13     Sn   50  --   1.79384446E+02  4.76438050E+01 -1.24036430E+00  1.36117274E+01
  14   14   14     Sn   50  --   1.76346546E+02  4.83638457E+01 -1.70071935E-02  1.41790182E+01
  15   15   15     Sn   50  --   2.00206980E+02  5.02222677E+01 -6.27261121E-01  1.39403573E+01
  16   16   16     Sn   50  --   1.50371656E+02  5.36438538E+01  1.05004587E-01  1.28898308E+01
  17   17   17     Sn   50  --   1.80236496E+02  4.74192667E+01  5.32531560E-01  1.36147700E+01
  18   18   18     Sn   50  --   1.88525428E+02  4.88869112E+01 -8.26086040E-01  1.40919797E+01
------------------------------------------------------------------------------------------------
  Sum                            2.37227413E+03  4.88840256E+02  4.55591120E-12  1.74000002E+02
```

critic2 took 3.3 s, reading the grids included, with 16 threads (AMD EPYC).

The error bar is the size of the change in each element's mean. It covers the settings, but neither the functional nor the choice of how to divide space.

| Element | First run (e) | Lighter settings (e) | ± |
| --- | --- | --- | --- |
| Mn | +1.304 | +1.300 | 0.005 |
| Sn | +0.343 | +0.345 | 0.002 |
| H | +0.425 | +0.435 | 0.009 |
| N | -1.034 | -1.038 | 0.004 |

Hirshfeld's rule divides space otherwise. It shares the density at each point among the atoms in proportion to their free, neutral densities, and usually gives smaller charges. Here it was applied to the smooth valence density of the first run.

```
* Integrated atomic properties
# Integrable properties 1 to 4
# Id   cp   ncp   Name  Z   mult     Volume            Pop             Lap          electrons
  1    1    1      H    1   --   5.07626687E+01  9.38333954E-01  1.08571047E+00  9.32701948E-01
  2    2    2      H    1   --   6.19068117E+01  9.28705778E-01  1.03844407E+00  9.23205409E-01
  3    3    3      N    7   --   1.16438047E+02  6.98312722E+00 -2.59089507E-01  4.98327372E+00
  4    4    4      N    7   --   6.51735236E+01  7.32760179E+00 -2.32084052E+00  5.33158256E+00
  5    5    5      N    7   --   5.46939489E+01  7.35527897E+00 -1.63677753E+00  5.35380142E+00
  6    6    6      N    7   --   1.11912414E+02  6.96951701E+00 -2.86526909E-01  4.98276463E+00
  7    7    7      N    7   --   6.72182399E+01  7.32562682E+00 -2.32812684E+00  5.33146598E+00
  8    8    8      N    7   --   5.46436039E+01  7.34337477E+00 -1.64862048E+00  5.35045879E+00
  9    9    9      Mn   25  --   1.15285508E+02  2.41247264E+01  1.19387923E+00  1.47915270E+01
  10   10   10     Mn   25  --   1.17317537E+02  2.45544975E+01  1.20251175E+00  1.47884723E+01
  11   11   11     Sn   50  --   2.56745837E+02  6.38778936E+01  1.38836927E-01  1.40403331E+01
  12   12   12     Sn   50  --   1.83115983E+02  4.80489879E+01  1.39927710E+00  1.37399860E+01
  13   13   13     Sn   50  --   1.88581940E+02  4.82645098E+01  4.80554133E-01  1.38764003E+01
  14   14   14     Sn   50  --   1.66688786E+02  4.82325835E+01 -8.79584275E-05  1.39777462E+01
  15   15   15     Sn   50  --   2.06394320E+02  4.86441958E+01  1.21704445E-01  1.39997925E+01
  16   16   16     Sn   50  --   1.86334285E+02  4.84460785E+01  1.36748257E+00  1.37395666E+01
  17   17   17     Sn   50  --   1.89187760E+02  4.94227150E+01  4.79718472E-01  1.38781886E+01
  18   18   18     Sn   50  --   1.79872911E+02  4.94700227E+01 -2.80494293E-02  1.39787328E+01
------------------------------------------------------------------------------------------------
  Sum                            2.37227413E+03  4.98257777E+02 -4.18044376E-09  1.74000000E+02
```

critic2 took 13.9 s, reading the grids included, with 16 threads (Intel(R) Xeon(R) Processor @ 2.80GHz).

| Element | Valence | Mean N | Hirshfeld charge (e) | Bader charge (e) |
| --- | --- | --- | --- | --- |
| Mn | 15 | 14.790 | +0.210 | +1.304 |
| Sn | 14 | 13.904 | +0.096 | +0.343 |
| H | 1 | 0.928 | +0.072 | +0.425 |
| N | 5 | 5.222 | -0.222 | -1.034 |

The nominal charges are oxidation states that were assumed with the composition, and not calculated, so they need not be this structure's. Against them the mean Bader charges are Mn +1.30 for +2 (65%), Sn +0.34 for +2 (17%), H +0.43 for -1 (the opposite sign) and N -1.03 for -3 (34%).

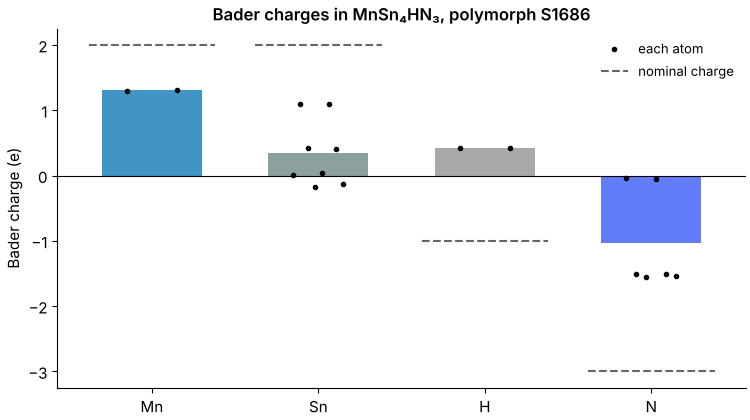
The Bader charge of each atom (dots) and each element's mean (bars), with the assumed nominal charges (dashed).

Neighbours are pairs with no third atom in the sphere that they span, and within 1.2 times either atom's nearest distance, with each distance scaled by the two covalent radii. A contact with under a fifth of the density of the densest one between the same elements is left out, as is one whose line dips twice. Along each pair's straight line the density of all electrons was interpolated, and its least value found. That lies close to the bond critical point of an unbent bond. It is low where closed shells touch, and higher where electrons are shared. Its place divides the distance into two radii.

| Pair | Distance (Å) | In the cell | Least density (e/Å³) | First radius (Å) | Second radius (Å) |
| --- | --- | --- | --- | --- | --- |
| N1–N4 | 1.101 | 1 | 4.763 | 0.55 | 0.55 |
| H1–N2 | 1.020 | 1 | 2.252 | 0.26 | 0.77 |
| H2–N5 | 1.021 | 1 | 2.241 | 0.26 | 0.77 |
| Mn1–N3 | 1.970 | 1 | 0.710 | 0.98 | 0.98 |
| Mn1–N3 | 1.971 | 1 | 0.710 | 0.99 | 0.99 |
| Mn2–N3 | 1.978 | 1 | 0.695 | 0.99 | 0.99 |
| Mn1–N6 | 1.981 | 1 | 0.694 | 0.99 | 0.99 |
| Mn2–N6 | 1.983 | 2 | 0.689 | 0.99 | 0.99 |
| Sn2–N2 | 2.183 | 2 | 0.591 | 1.09 | 1.09 |
| Sn6–N5 | 2.187 | 2 | 0.588 | 1.09 | 1.09 |
| Sn6–N2 | 2.190 | 1 | 0.584 | 1.09 | 1.09 |
| Sn2–N5 | 2.192 | 1 | 0.580 | 1.10 | 1.10 |
| Sn7–N6 | 2.200 | 1 | 0.568 | 1.12 | 1.08 |
| Sn3–N3 | 2.202 | 1 | 0.564 | 1.12 | 1.08 |
| Sn1–Sn5 | 2.971 | 1 | 0.270 | 1.46 | 1.52 |
| Sn1–Sn5 | 2.996 | 1 | 0.262 | 1.50 | 1.50 |
| Sn1–Sn8 | 3.042 | 1 | 0.257 | 1.49 | 1.55 |
| Sn4–Sn5 | 3.062 | 1 | 0.233 | 1.53 | 1.53 |
| Sn4–Sn5 | 3.072 | 1 | 0.233 | 1.54 | 1.54 |
| Sn4–Sn8 | 3.111 | 1 | 0.215 | 1.56 | 1.56 |
| Sn4–Sn8 | 3.210 | 1 | 0.187 | 1.60 | 1.60 |
| Sn1–Sn1 | 3.273 | 1 | 0.179 | 1.64 | 1.64 |
| Sn3–Sn3 | 3.273 | 1 | 0.173 | 1.64 | 1.64 |
| Sn4–Sn4 | 3.273 | 1 | 0.166 | 1.64 | 1.64 |
| Sn5–Sn5 | 3.273 | 1 | 0.171 | 1.64 | 1.64 |
| Sn7–Sn7 | 3.273 | 1 | 0.173 | 1.64 | 1.64 |
| Sn8–Sn8 | 3.273 | 1 | 0.167 | 1.64 | 1.64 |
| Sn3–Sn7 | 3.296 | 1 | 0.166 | 1.65 | 1.65 |
| Sn3–Sn7 | 3.308 | 1 | 0.163 | 1.65 | 1.65 |
| Sn3–Sn7 | 3.313 | 1 | 0.163 | 1.66 | 1.66 |
| Sn3–Sn7 | 3.328 | 1 | 0.160 | 1.66 | 1.66 |
| Sn4–Sn8 | 3.481 | 1 | 0.122 | 1.74 | 1.74 |
| Sn4–Sn8 | 3.568 | 1 | 0.108 | 1.78 | 1.78 |
| Sn5–Sn8 | 3.626 | 1 | 0.111 | 1.81 | 1.81 |
| Mn2–Sn4 | 2.970 | 1 | 0.191 | 1.34 | 1.63 |
| Mn1–Sn4 | 3.037 | 1 | 0.169 | 1.37 | 1.67 |
| Mn1–Sn4 | 3.153 | 1 | 0.142 | 1.42 | 1.73 |
| Mn2–Sn8 | 3.157 | 1 | 0.144 | 1.42 | 1.74 |
| Mn1–Sn8 | 3.280 | 1 | 0.123 | 1.48 | 1.80 |
| Mn2–Sn8 | 3.445 | 1 | 0.097 | 1.55 | 1.89 |

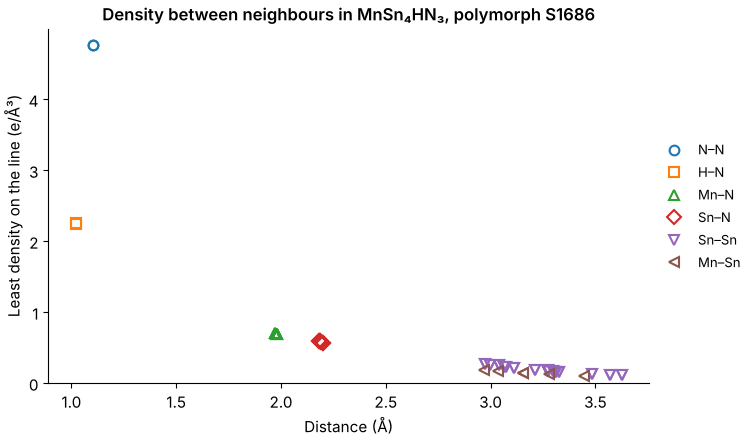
The least electron density on the straight line between each pair of neighbours, against their distance.

This is the density in e/Å³ along the densest contact of each pair of elements, against the share of the way from the first atom to the second.

| Share | N–N, 1.10 Å | H–N, 1.02 Å | Mn–N, 1.97 Å | Sn–N, 2.18 Å | Sn–Sn, 2.97 Å | Mn–Sn, 2.97 Å |
| --- | --- | --- | --- | --- | --- | --- |
| 0.15 | 23.4 | 2.38 | 21.9 | 29.6 | 17.5 | 10.7 |
| 0.20 | 9.34 | 2.28 | 14.4 | 18.6 | 6.34 | 3.85 |
| 0.25 | 5.97 | 2.25 | 7.79 | 9.11 | 2.16 | 1.36 |
| 0.30 | 5.2 | 2.28 | 3.88 | 4.03 | 0.887 | 0.551 |
| 0.35 | 4.98 | 2.36 | 1.97 | 1.85 | 0.487 | 0.29 |
| 0.40 | 4.87 | 2.46 | 1.12 | 0.986 | 0.341 | 0.208 |
| 0.45 | 4.79 | 2.62 | 0.786 | 0.669 | 0.283 | 0.191 |
| 0.50 | 4.76 | 2.81 | 0.71 | 0.591 | 0.27 | 0.204 |
| 0.55 | 4.79 | 3.03 | 0.786 | 0.637 | 0.289 | 0.245 |
| 0.60 | 4.87 | 3.29 | 0.988 | 0.783 | 0.352 | 0.326 |
| 0.65 | 4.98 | 3.59 | 1.32 | 1.05 | 0.502 | 0.492 |
| 0.70 | 5.2 | 4.09 | 1.79 | 1.48 | 0.902 | 0.904 |
| 0.75 | 5.98 | 5.52 | 2.43 | 2.1 | 2.16 | 2.17 |
| 0.80 | 9.32 | 10.6 | 3.19 | 2.91 | 6.33 | 6.33 |
| 0.85 | 23.4 | 29.3 | 4.32 | 3.92 | 17.5 | 17.5 |

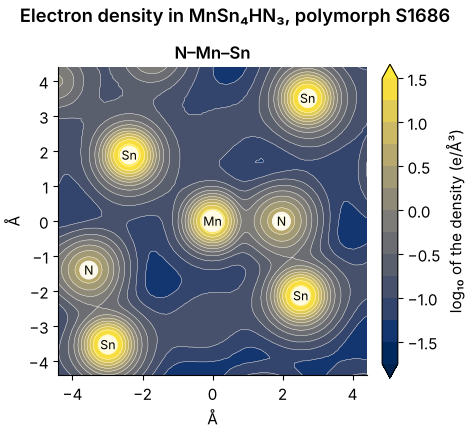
The density of all electrons in a plane through N–Mn–Sn, with contours a quarter of a decade apart. Atoms within 0.35 Å of a plane are labelled.

The electron localisation function, ELF, is near 1 where electrons pair, 0.5 in a uniform gas, and near 0 between closed shells. It was found from the smooth valence orbitals, as the mean of the two spins', on a grid of 20×36×120 points, so it is only qualitative near a nucleus, and means nothing inside the cores. These are its values along the same lines.

| Share | N–N | H–N | Mn–N | Sn–N | Sn–Sn | Mn–Sn |
| --- | --- | --- | --- | --- | --- | --- |
| 0.25 | 0.51 | 0.98 | 0.68 | 0.05 | 0.25 | 0.41 |
| 0.30 | 0.66 | 0.97 | 0.57 | 0.13 | 0.34 | 0.18 |
| 0.35 | 0.76 | 0.96 | 0.37 | 0.22 | 0.35 | 0.13 |
| 0.40 | 0.83 | 0.94 | 0.21 | 0.26 | 0.38 | 0.17 |
| 0.45 | 0.86 | 0.92 | 0.17 | 0.28 | 0.48 | 0.34 |
| 0.50 | 0.87 | 0.88 | 0.30 | 0.34 | 0.55 | 0.48 |
| 0.55 | 0.86 | 0.82 | 0.53 | 0.53 | 0.52 | 0.50 |
| 0.60 | 0.83 | 0.73 | 0.72 | 0.73 | 0.43 | 0.43 |
| 0.65 | 0.76 | 0.62 | 0.82 | 0.84 | 0.38 | 0.40 |
| 0.70 | 0.65 | 0.49 | 0.84 | 0.87 | 0.37 | 0.38 |
| 0.75 | 0.51 | 0.35 | 0.81 | 0.85 | 0.26 | 0.27 |

| Pair | Mean ELF where the density is least |
| --- | --- |
| N–N | 0.87 |
| H–N | 0.98 |
| Mn–N | 0.30 |
| Sn–N | 0.34 |
| Sn–Sn | 0.42 |
| Mn–Sn | 0.30 |

Its maxima above 0.6 that lie over 0.45 Å from every nucleus mark bonding pairs, lone pairs, or the closed outer shell of an anion or a cation. One this close to a heavy atom can lie inside its core. In a void with almost no density the function is unreliable. Those over 0.5 Å beyond the nearest atom's covalent radius aren't listed. This is the highest beside each site.

| Nearest site | ELF | Fractional position | Distance (Å) | Next nearest | Its distance (Å) |
| --- | --- | --- | --- | --- | --- |
| N1 | 0.96 | 0.850 0.917 0.933 | 0.71 | N4 | 1.81 |
| N4 | 0.96 | 0.850 0.333 0.958 | 0.70 | N1 | 1.79 |
| N2 | 0.88 | 0.150 0.194 0.117 | 0.66 | H1 | 1.36 |
| N5 | 0.87 | 0.650 0.694 0.117 | 0.65 | H2 | 1.34 |
| N6 | 0.84 | 0.300 0.194 0.483 | 0.59 | Mn1 | 1.42 |
| N3 | 0.84 | 0.650 0.583 0.475 | 0.61 | Mn1 | 1.39 |
| Sn2 | 0.72 | 0.800 0.028 0.242 | 1.45 | Sn7 | 2.75 |
| Mn2 | 0.72 | 0.800 0.944 0.475 | 0.46 | N6 | 1.84 |
| Sn6 | 0.72 | 0.350 0.528 0.242 | 1.41 | Sn3 | 2.74 |
| Mn1 | 0.72 | 0.250 0.417 0.475 | 0.46 | N3 | 1.79 |
| Sn1 | 0.69 | 0.350 0.611 0.892 | 1.65 | N4 | 2.90 |
| Sn8 | 0.60 | 0.350 0.667 0.717 | 1.43 | Sn1 | 1.63 |

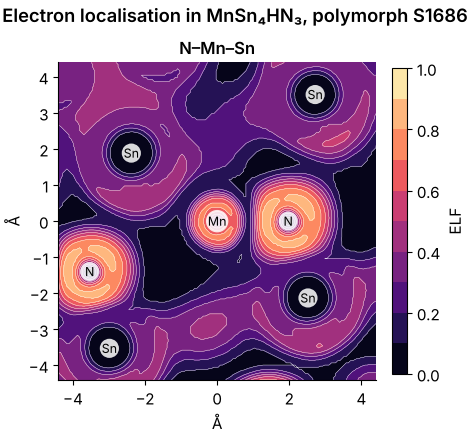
The electron localisation function of the valence electrons in a plane through N–Mn–Sn. Atoms within 0.35 Å of a plane are labelled, and values inside their cores mean nothing. Any specks or ragged edges where the density is low are numerical noise.

VASP averages an electron's electrostatic energy in the smooth density over a small sphere round each nucleus. Between atoms of one element, a lower energy tends to bind the core electrons more tightly. It isn't a core level, which also feels exchange and correlation, and the true shape of the atom's own shells inside its sphere. So calculated core levels can split by more or less. These are VASP's values in eV, with the atoms in order of atomic number.

```
 average (electrostatic) potential at core
       1 -35.0975       2 -35.0434       3-125.8057       4-122.4797       5-121.6007
       6-125.8144       7-122.4564       8-121.5925       9 -94.8630      10 -94.8388
      11 -81.5253      12 -81.8414      13 -81.6135      14 -81.7062      15 -81.7684
      16 -81.8188      17 -81.5991      18 -81.6492
```

| Site | Energy at the core (eV) | Below the element's mean (eV) | Madelung potential of the Bader charges (V) | Of the nominal charges (V) |
| --- | --- | --- | --- | --- |
| Mn1 | -94.863 | +0.01 | -14.68 | +52.02 |
| Mn2 | -94.839 | -0.01 | -14.75 | +52.92 |
| Sn1 | -81.525 | -0.16 | -3.80 | -0.15 |
| Sn2 | -81.841 | +0.15 | -8.55 | -89.95 |
| Sn3 | -81.614 | -0.08 | +2.47 | +24.65 |
| Sn4 | -81.706 | +0.02 | +0.18 | +82.19 |
| Sn5 | -81.768 | +0.08 | -3.72 | +28.77 |
| Sn6 | -81.819 | +0.13 | -8.30 | -87.67 |
| Sn7 | -81.599 | -0.09 | +2.43 | +24.70 |
| Sn8 | -81.649 | -0.04 | -0.53 | +79.83 |
| H1 | -35.097 | +0.03 | -17.45 | -141.34 |
| H2 | -35.043 | -0.03 | -17.35 | -137.32 |
| N1 | -125.806 | +2.51 | -4.74 | -101.84 |
| N2 | -122.480 | -0.81 | +15.48 | -84.04 |
| N3 | -121.601 | -1.69 | +18.08 | +102.21 |
| N4 | -125.814 | +2.52 | -4.50 | -109.08 |
| N5 | -122.456 | -0.84 | +15.45 | -82.48 |
| N6 | -121.593 | -1.70 | +17.89 | +102.32 |

The Madelung potentials are Ewald sums over point charges at the other nuclei. A higher one binds electrons more tightly, but it leaves out the atom's own charge and the shapes of its neighbours, so it need not follow small shifts. Their energy, E = ½ Σ qV, is -4.77 eV per atom with the Bader charges and 31.45 with the nominal ones.

## Thermal expansion and heat capacity of polymorph S1686

The phonons here are calculated in the learned interatomic potential that was used for the structure search.

### Polymorph S1686

The structure (P1, 18 atoms) was taken from DFT and relaxed again in the learned potential, since phonons need a structure at rest in the forces that are used. Its volume went from 19.530 to 19.819 Å³ per atom, a change of 1.5%, and the furthest that an atom moved within the cell was 0.449 Å. The conventional cell is then a = 3.267, b = 5.747 and c = 19.067 Å, with α = 85.3°, β = 90.0° and γ = 90.0°.

The force constants come from moving each of the 18 atoms of the primitive cell by ±0.02 Å along three axes, in a supercell of 2232 atoms whose shortest repeat is 36.9 Å. On a mesh of 22×12×4 wave vectors, which avoids Γ, the frequencies reach 104.08 THz and average 11.54 THz. As interpolated, the lowest is imaginary, at 0.36i THz, and the 0.42% of the modes that are imaginary or under 0.1 THz are left out of every sum.

The softest interpolated modes were calculated again in supercells that hold their wave vectors, which are given in the conventional cell's reciprocal axes.

| q | Atoms in the supercell | Lowest mode as interpolated (THz) | Calculated directly (THz) |
| --- | --- | --- | --- |
| (1/2, 1/2, 0) | 36 | 0.37i | 0.36i |

The harmonic modes give the following.

| T (K) | Heat capacity at a fixed cell (J/(K mol of atoms)) | Vibrational entropy (J/(K mol of atoms)) |
| --- | --- | --- |
| 50 | 9.78 | 7.49 |
| 100 | 14.21 | 15.88 |
| 150 | 16.55 | 22.11 |
| 200 | 18.21 | 27.11 |
| 250 | 19.41 | 31.31 |
| 300 | 20.28 | 34.93 |
| 350 | 20.92 | 38.10 |
| 400 | 21.40 | 40.93 |
| 450 | 21.77 | 43.47 |
| 500 | 22.06 | 45.78 |
| 600 | 22.49 | 49.85 |
| 700 | 22.80 | 53.34 |
| 800 | 23.04 | 56.40 |
| 900 | 23.24 | 59.12 |
| 1000 | 23.41 | 61.58 |

As a test, six supercells were drawn from the harmonic phonons' own distribution of displacements, with zero-point motion. This is the rms force that the harmonic constants miss in them, as a share of the whole, at the first of 100, 300 and 600 K where it passes 40%. The test's supercell is smaller than the phonons', and has harmonic constants of its own. A large share need not shift an element's mean frequency much.

| T (K) | All atoms of S1686 | H | N | Mn | Sn |
| --- | --- | --- | --- | --- | --- |
| 100 | 85% | 44% | 89% | 26% | 26% |

Polymorph S1686's thermal expansion couldn't be calculated. To first order, warming to 300 K would strain it by 1.6% in the mean and 7.5% along one direction, and that theory is used only up to 1.7% and 3%. On the 22×12×4 mesh that gives the expansion, which can miss softer modes between its points, its lowest interpolated branch reaches 0.36i THz, and so soft a branch can make the strains from warming far too large. For these phonons DFT's structure of S1686 was relaxed afresh in the learned potential, which changed it by 1.5% in volume and up to 0.45 Å in an atom's place. The phonons are those of the result, which can differ from the search's structure too. With the force constants interpolated between the supercell's own wave vectors, S1686 has imaginary modes down to 0.37i THz, which are left out of any sum that meets them. At q = (1/2, 1/2, 0) in the conventional cell's reciprocal axes, interpolation gives 0.37i THz, and a supercell that holds that wave vector gives 0.36i THz. So the structure may distort when cold, and values that hang on the lowest modes are unsure. The potential has no spins, so magnetic order, its heat capacity and its coupling to the lattice are left out. In S1686 85% of the rms force at 100 K isn't harmonic, so its values at that temperature and above are rough. No separate long-range electric term is added to the phonons, so the splitting of longitudinal from transverse optical modes is missing at Γ and rough near it. Values above room temperature assume that the phase survives. The electrons' heat capacity is left out.

## Inelastic neutron scattering of polymorph S1686

The phonons here are calculated in the learned interatomic potential that was used for the structure search.

A neutron that creates a phonon loses that phonon's energy, so the scattering at each momentum transfer Q maps the spectrum. For one mode of angular frequency ω and eigenvector e, the strength is |Σ b·exp(−Q·U·Q/2)·(Q·e)/√m|²·(n + 1)·ħ/(2ω). Σ runs over the primitive cell's N atoms, b is the natural element's coherent scattering length in pymatgen's table, U the atom's mean square displacement, m its mass and n the mode's occupation. The dynamical matrix is taken at Q with the atoms' positions in its phases, so e already holds the phase factor through which the atoms interfere. S(Q, E) is the sum of the strengths in an energy bin, averaged over the directions of Q, and divided by N and by the bin's width. Modes under 0.1 THz are left out.

### Polymorph S1686

The phonons are the learned potential's, from a supercell of 2232 atoms. In each of 40 shells of Q, 0.25 1/Å thick, 100 vectors were drawn at random. The table gives S(Q, E) in thousandths of fm² per meV and atom, averaged over ranges of Q in 1/Å. Empty rows are skipped. Below the optical modes the scattering comes from few of the vectors, and is the least sure. Warming fills the low modes, but its thermal factor also weakens every one-phonon line, so the warm spectrum can lie under the cold one at high energies.

| Energy (meV) | 20 K, Q 0 to 2 | 20 K, Q 2 to 4 | 20 K, Q 4 to 6 | 20 K, Q 6 to 8 | 20 K, Q 8 to 10 | 300 K, Q 2 to 10 |
| --- | --- | --- | --- | --- | --- | --- |
| 0.0 to 2.6 | 96.5 | 216.4 | 359.6 | 500.9 | 492.3 | 658.9 |
| 2.6 to 5.2 | 20.8 | 111.2 | 198.3 | 302.2 | 416.0 | 472.8 |
| 5.2 to 7.8 | 11.2 | 103.4 | 217.5 | 318.6 | 428.7 | 351.6 |
| 7.8 to 10.4 | 20.3 | 138.3 | 297.7 | 403.6 | 453.6 | 251.8 |
| 10.4 to 12.9 | 19.6 | 117.5 | 215.1 | 293.9 | 328.8 | 162.2 |
| 12.9 to 15.5 | 8.1 | 39.8 | 90.4 | 136.4 | 191.7 | 108.0 |
| 15.5 to 18.1 | 5.9 | 26.2 | 58.6 | 85.1 | 123.3 | 54.9 |
| 18.1 to 20.7 | 0.4 | 6.6 | 15.7 | 22.5 | 34.6 | 18.4 |
| 20.7 to 23.3 | 0.1 | 0.6 | 1.5 | 3.2 | 4.8 | 1.8 |
| 23.3 to 25.9 | 0.3 | 1.6 | 5.5 | 8.4 | 9.9 | 5.2 |
| 25.9 to 28.5 | 0.5 | 2.5 | 5.6 | 9.9 | 16.7 | 6.5 |
| 28.5 to 31.1 | 0.6 | 2.4 | 7.2 | 10.2 | 14.4 | 6.3 |
| 33.6 to 36.2 | 0.3 | 1.1 | 3.5 | 6.2 | 7.5 | 3.1 |
| 36.2 to 38.8 | 0.8 | 6.0 | 15.5 | 21.0 | 28.9 | 12.1 |
| 38.8 to 41.4 | 1.3 | 5.4 | 16.6 | 26.1 | 38.0 | 13.7 |
| 41.4 to 44.0 | 2.0 | 8.7 | 21.8 | 39.2 | 63.1 | 20.2 |
| 44.0 to 46.6 | 1.1 | 5.4 | 14.6 | 27.4 | 32.3 | 12.2 |
| 46.6 to 49.2 | 1.2 | 20.6 | 66.8 | 100.9 | 142.2 | 53.4 |
| 49.2 to 51.8 | 1.1 | 11.5 | 33.6 | 58.2 | 79.7 | 28.7 |
| 51.8 to 54.3 | 2.5 | 25.1 | 77.1 | 107.4 | 147.1 | 53.8 |
| 54.3 to 56.9 | 0.7 | 8.7 | 27.1 | 34.6 | 52.2 | 16.8 |
| 56.9 to 59.5 | 5.6 | 51.0 | 129.3 | 220.3 | 317.6 | 97.7 |
| 59.5 to 62.1 | 1.3 | 15.7 | 35.1 | 57.0 | 79.1 | 25.5 |
| 62.1 to 64.7 | 0.4 | 6.4 | 15.9 | 17.7 | 27.5 | 8.4 |
| 64.7 to 67.3 | 0.3 | 2.8 | 5.9 | 7.3 | 11.2 | 3.4 |
| 67.3 to 69.9 | 0.1 | 1.7 | 2.8 | 2.9 | 9.9 | 1.8 |
| 69.9 to 72.5 | 0.1 | 1.1 | 1.9 | 3.1 | 5.3 | 1.2 |
| 72.5 to 75.0 | 0.0 | 0.0 | 0.0 | 0.0 | 0.1 | 0.0 |
| 90.6 to 93.2 | 0.5 | 8.4 | 11.3 | 14.8 | 15.1 | 6.1 |
| 93.2 to 95.7 | 2.8 | 20.9 | 33.8 | 44.8 | 42.5 | 17.5 |
| 95.7 to 98.3 | 1.3 | 8.1 | 13.7 | 13.7 | 17.0 | 6.4 |
| 98.3 to 100.9 | 1.8 | 4.9 | 9.5 | 10.6 | 9.5 | 4.3 |
| 100.9 to 103.5 | 3.7 | 13.9 | 23.9 | 30.6 | 27.4 | 11.6 |
| 103.5 to 106.1 | 3.9 | 11.3 | 16.7 | 23.4 | 24.6 | 8.9 |
| 289.8 to 292.4 | 0.3 | 2.4 | 2.7 | 1.3 | 0.7 | 0.0 |
| 427.0 to 429.6 | 0.6 | 2.9 | 6.6 | 13.2 | 11.6 | 2.8 |
| 429.6 to 432.1 | 0.6 | 2.9 | 6.6 | 13.2 | 11.6 | 3.1 |

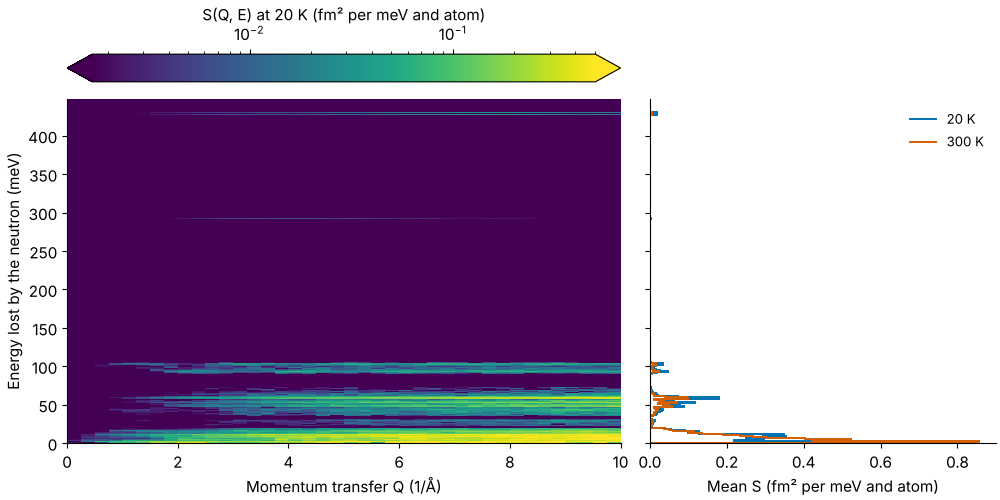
The coherent one-phonon scattering by a powder of S1686 at 20 K (left, on a logarithmic scale), and its mean over Q from 2 to 10 1/Å at two temperatures (right). The speckle comes from sampling 100 vectors in each shell of Q.

These are the peaks of the mean spectrum at 20 K. A peak is a bin, 1.29 meV wide, that stands over three combined standard errors above the dip between it and any higher one. The search starts after the first bin that lies wholly above 0.1 THz, and at most the ten highest are listed. The spectrum is highest at 1.9 meV, with S = 0.4561 ±0.0181, but that bin doesn't pass this test, so the table omits it.

| Energy (meV) | THz | S (fm² per meV and atom) | Standard error of S over ten batches of directions |
| --- | --- | --- | --- |
| 4.5 | 1.09 | 0.2956 | ±0.0097 |
| 8.4 | 2.03 | 0.3530 | ±0.0071 |
| 11.0 | 2.66 | 0.3490 | ±0.0082 |
| 14.9 | 3.60 | 0.1289 | ±0.0035 |
| 43.3 | 10.48 | 0.0348 | ±0.0020 |
| 47.2 | 11.42 | 0.0876 | ±0.0028 |
| 52.4 | 12.67 | 0.1163 | ±0.0027 |
| 58.9 | 14.23 | 0.1796 | ±0.0038 |
| 93.8 | 22.68 | 0.0459 | ±0.0013 |
| 104.2 | 25.18 | 0.0350 | ±0.0011 |

### Limits

As a test, six supercells were drawn from the harmonic phonons' own distribution of displacements, with zero-point motion. This is the rms force that the harmonic constants miss in them, as a share of the whole, at the first of 100, 300 and 600 K where it passes 40%. The test's supercell is smaller than the phonons', and has harmonic constants of its own. A large share need not shift an element's mean frequency much.

| T (K) | All atoms of S1686 | H | N | Mn | Sn |
| --- | --- | --- | --- | --- | --- |
| 100 | 85% | 44% | 89% | 26% | 26% |

The bars cover the sampling alone. Incoherent scattering, absorption, scattering by several phonons and the modes' widths are left out, as is which Q and E an instrument can reach. For these phonons DFT's structure of S1686 was relaxed afresh in the learned potential, which changed it by 1.5% in volume and up to 0.45 Å in an atom's place. The phonons are those of the result, which can differ from the search's structure too. With the force constants interpolated between the supercell's own wave vectors, S1686 has imaginary modes down to 0.37i THz, which are left out of any sum that meets them. At q = (1/2, 1/2, 0) in the conventional cell's reciprocal axes, interpolation gives 0.37i THz, and a supercell that holds that wave vector gives 0.36i THz. So the structure may distort when cold, and values that hang on the lowest modes are unsure. In S1686 85% of the rms force at 100 K isn't harmonic, so its values at that temperature and above are rough. No separate long-range electric term is added to the phonons, so the splitting of longitudinal from transverse optical modes is missing at Γ and rough near it. The potential has no spins, and magnetic scattering is left out. Ordinary hydrogen scatters mostly incoherently, so a measured spectrum would follow its own motion instead.

## Powder patterns and thermal motion of polymorph S1686

DFT here is VASP in r²SCAN+rVV10.

The phonons here are calculated in the learned interatomic potential that was used for the structure search.

A powder pattern is how a laboratory would recognise the phase. The lines' places follow from the cell by Bragg's law, λ = 2d sin θ, and their strengths from the structure factor F = Σ f·exp(−2π² g·U·g)·exp(2πi g·r), summed over the atoms. Here g is the reciprocal vector of length 1/d, r an atom's place, U its tensor of mean square displacements, and f its scattering strength. For X-rays f starts at the atomic number and falls with sin θ/λ, and for neutrons it's a fixed length, which doesn't grow with the atomic number. Both come from standard tables for neutral, natural atoms. The wavelength is set to λ = 1.5406 Å (copper Kα₁) throughout.

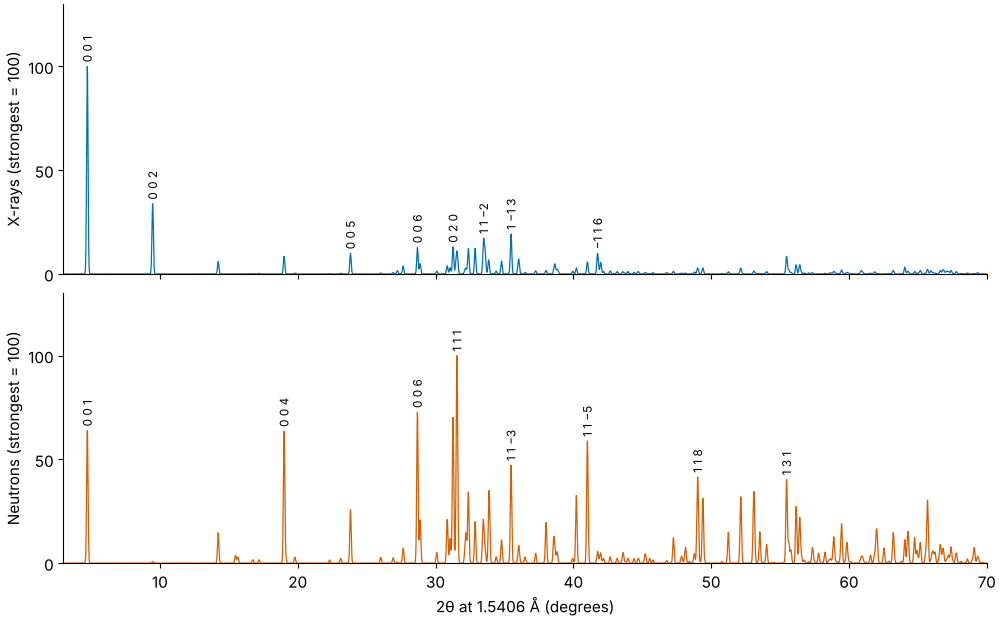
The calculated powder pattern of S1686, for X-rays (top) and neutrons (bottom). Lines are given a full width of 0.12°, and some strong peaks are labelled, in the conventional cell of S1686, by the reflection that adds the most at their top.

### Polymorph S1686

DFT's static cell, in P1, has a = 3.273, b = 5.757 and c = 18.789 Å, with α = 83.2°, β = 89.9° and γ = 90.0°. No thermal expansion could be calculated for it, so that cell is used, and a warm sample's lines would shift.

#### Thermal motion

An atom of mass m has U = Σ E·e·e*/(m·ω²), averaged over the mesh's wave vectors and summed over the branches, where E is a mode's energy with its zero-point part and e the atom's part of its eigenvector. These come from the learned potential's harmonic phonons, on a mesh of 22×12×4. A finite mesh misses a little of the longest waves' motion. At 300 K the distinct sites have the following, in Å², with B = 8π²U for the mean.

| Element and Wyckoff letter | x | y | z | Least U | Middle | Greatest | Mean U | B |
| --- | --- | --- | --- | --- | --- | --- | --- | --- |
| H a | 0.3299 | 0.2706 | 0.0531 | 0.0328 | 0.0446 | 0.0459 | 0.0411 | 3.24 |
| H a | 0.8299 | 0.7506 | 0.0530 | 0.0358 | 0.0427 | 0.0456 | 0.0414 | 3.27 |
| N a | 0.8344 | 0.0327 | 0.9423 | 0.0806 | 0.1128 | 1.1702 | 0.4545 | 35.89 |
| N a | 0.3295 | 0.2416 | 0.1078 | 0.0103 | 0.0106 | 0.0284 | 0.0164 | 1.30 |
| N a | 0.8267 | 0.6146 | 0.4682 | 0.0164 | 0.0167 | 0.0178 | 0.0170 | 1.34 |
| N a | 0.8306 | 0.2151 | 0.9547 | 0.1048 | 0.1120 | 1.2082 | 0.4750 | 37.50 |
| N a | 0.8295 | 0.7370 | 0.1077 | 0.0103 | 0.0107 | 0.0321 | 0.0177 | 1.40 |
| N a | 0.3182 | 0.1099 | 0.4685 | 0.0162 | 0.0171 | 0.0203 | 0.0179 | 1.41 |
| Mn a | 0.3265 | 0.4337 | 0.4943 | 0.0143 | 0.0151 | 0.0228 | 0.0174 | 1.37 |
| Mn a | 0.8182 | 0.9310 | 0.4993 | 0.0142 | 0.0149 | 0.0242 | 0.0178 | 1.40 |
| Sn a | 0.3487 | 0.6148 | 0.8036 | 0.0220 | 0.0500 | 0.0959 | 0.0560 | 4.42 |
| Sn a | 0.8293 | 0.0486 | 0.1644 | 0.0088 | 0.0092 | 0.0293 | 0.0158 | 1.25 |
| Sn a | 0.8252 | 0.6600 | 0.3502 | 0.0175 | 0.0200 | 0.0213 | 0.0196 | 1.55 |
| Sn a | 0.7926 | 0.2044 | 0.6237 | 0.0185 | 0.0216 | 0.0228 | 0.0209 | 1.65 |
| Sn a | 0.2945 | 0.1284 | 0.7626 | 0.0213 | 0.0259 | 0.0378 | 0.0283 | 2.24 |
| Sn a | 0.3293 | 0.5487 | 0.1663 | 0.0091 | 0.0092 | 0.0309 | 0.0164 | 1.29 |
| Sn a | 0.3209 | 0.1580 | 0.3506 | 0.0195 | 0.0206 | 0.0214 | 0.0205 | 1.62 |
| Sn a | 0.4062 | 0.6883 | 0.6409 | 0.0236 | 0.0268 | 0.0550 | 0.0351 | 2.77 |

| T (K) | Mean U of H | Mean U of N | Mean U of Mn | Mean U of Sn |
| --- | --- | --- | --- | --- |
| 0 | 0.0201 | 0.0097 | 0.0027 | 0.0023 |
| 100 | 0.0254 | 0.0573 | 0.0064 | 0.0092 |
| 200 | 0.0328 | 0.1116 | 0.0119 | 0.0178 |
| 300 | 0.0412 | 0.1664 | 0.0176 | 0.0266 |
| 400 | 0.0503 | 0.2214 | 0.0233 | 0.0354 |
| 600 | 0.0698 | 0.3316 | 0.0348 | 0.0530 |
| 900 | 0.1004 | 0.4970 | 0.0521 | 0.0794 |

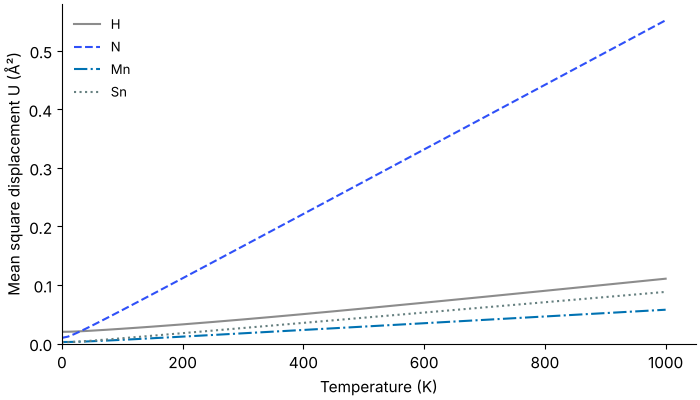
The harmonic mean square displacement along one direction in S1686, averaged over directions and over each element's atoms. What remains at 0 K is zero-point motion.

#### The strongest X-ray line, worked through

For 0 0 1, d = 18.6570 Å, so 2θ = 4.73° and sin θ/λ = 0.0268 per Å. Each element's sum is over its atoms in the calculated cell of 18, and holds their phases and thermal factors.

| Element | f (electrons) | Sum, real part | Imaginary part |
| --- | --- | --- | --- |
| H | 0.99 | 1.886 | 0.653 |
| N | 6.93 | 1.482 | 1.013 |
| Mn | 24.78 | −1.997 | 0.040 |
| Sn | 49.68 | −1.101 | −0.073 |

Adding f times each sum gives |F| = 92.2 electrons. The line's strength is |F|² times the number of equivalent reflections, 2, times the Lorentz and polarisation factor (1 + cos²2θ)/(sin²θ·cos θ) = 1170.3. Neutrons have the same form without the factor 1 + cos²2θ.

#### Lines

From 2θ = 3.1° to 70°, 206 distinct reflections reach 1% of the strongest for X-rays or for neutrons. These are the 150 strongest. Reflections that overlap are listed apart.

| h k l | d (Å) | 2θ (°) | Equivalents | X-ray F (electrons) | X-ray strength (strongest = 100) | Neutron F (fm) | Neutron strength (strongest = 100) |
| --- | --- | --- | --- | --- | --- | --- | --- |
| 0 0 1 | 18.6570 | 4.73 | 2 | 92.2 | 100.0 | 9.8 | 87.9 |
| 0 0 2 | 9.3285 | 9.47 | 2 | 107.6 | 33.8 | 2.2 | 1.1 |
| 0 0 3 | 6.2190 | 14.23 | 2 | 68.5 | 6.0 | 14.0 | 20.1 |
| 0 1 0 | 5.7167 | 15.49 | 2 | 8.0 | 0.1 | 7.8 | 5.2 |
| 0 1 1 | 5.6566 | 15.65 | 2 | 4.6 | 0.0 | 6.9 | 4.0 |
| 0 0 4 | 4.6642 | 19.01 | 2 | 109.5 | 8.5 | 38.9 | 87.3 |
| 0 1 −2 | 4.6359 | 19.13 | 2 | 17.8 | 0.2 | 7.6 | 3.3 |
| 0 1 3 | 4.4812 | 19.80 | 2 | 24.5 | 0.4 | 8.6 | 3.9 |
| 0 1 4 | 3.8437 | 23.12 | 2 | 26.7 | 0.3 | 8.9 | 3.1 |
| 0 0 5 | 3.7314 | 23.83 | 2 | 149.4 | 9.9 | 30.8 | 35.4 |
| 0 1 −4 | 3.4211 | 26.03 | 2 | 35.4 | 0.5 | 11.1 | 3.9 |
| 0 1 5 | 3.3091 | 26.92 | 2 | 44.8 | 0.7 | 11.0 | 3.6 |
| 1 0 1 | 3.2242 | 27.64 | 2 | 95.1 | 2.9 | 12.0 | 4.0 |
| 1 0 −1 | 3.2230 | 27.66 | 2 | 53.1 | 0.9 | 14.4 | 5.8 |
| 0 0 6 | 3.1095 | 28.69 | 2 | 206.5 | 12.8 | 61.8 | 100.0 |
| 1 0 2 | 3.0893 | 28.88 | 2 | 113.8 | 3.8 | 27.6 | 19.7 |
| 1 0 −2 | 3.0872 | 28.90 | 2 | 63.1 | 1.2 | 19.0 | 9.3 |
| 0 1 −5 | 2.9680 | 30.08 | 2 | 71.2 | 1.4 | 17.1 | 7.0 |
| 1 0 3 | 2.8975 | 30.83 | 2 | 96.1 | 2.4 | 27.0 | 16.6 |
| 1 0 −3 | 2.8950 | 30.86 | 2 | 81.5 | 1.7 | 24.3 | 13.4 |
| 0 1 6 | 2.8783 | 31.05 | 2 | 62.4 | 1.0 | 13.6 | 4.2 |
| 0 2 1 | 2.8768 | 31.06 | 2 | 90.3 | 2.1 | 23.4 | 12.3 |
| 0 2 0 | 2.8583 | 31.27 | 2 | 228.9 | 13.0 | 65.9 | 96.6 |
| 1 1 0 | 2.8407 | 31.47 | 2 | 69.6 | 1.2 | 14.7 | 4.7 |
| 1 −1 0 | 2.8399 | 31.48 | 2 | 112.6 | 3.1 | 16.1 | 5.7 |
| 1 1 1 | 2.8336 | 31.55 | 2 | 144.2 | 5.1 | 58.5 | 74.7 |
| −1 1 1 | 2.8320 | 31.57 | 2 | 104.3 | 2.6 | 53.1 | 61.6 |
| 0 2 2 | 2.8283 | 31.61 | 2 | 125.0 | 3.8 | 5.6 | 0.7 |
| 1 −1 1 | 2.7837 | 32.13 | 2 | 59.2 | 0.8 | 14.5 | 4.5 |
| 0 2 −1 | 2.7766 | 32.21 | 2 | 95.2 | 2.1 | 29.4 | 18.2 |
| 1 1 2 | 2.7639 | 32.37 | 2 | 146.3 | 4.9 | 32.0 | 21.4 |
| −1 1 2 | 2.7617 | 32.39 | 2 | 182.9 | 7.7 | 36.2 | 27.2 |
| 0 2 3 | 2.7223 | 32.87 | 2 | 234.8 | 12.3 | 36.8 | 27.5 |
| 1 0 4 | 2.6804 | 33.40 | 2 | 55.3 | 0.7 | 14.0 | 3.8 |
| 1 0 −4 | 2.6777 | 33.44 | 2 | 75.5 | 1.2 | 23.4 | 10.7 |
| 1 −1 2 | 2.6740 | 33.48 | 2 | 173.2 | 6.4 | 22.6 | 10.0 |
| 1 1 −2 | 2.6733 | 33.49 | 2 | 202.3 | 8.8 | 22.4 | 9.8 |
| 0 0 7 | 2.6653 | 33.60 | 2 | 221.0 | 10.4 | 21.1 | 8.6 |
| 0 2 −2 | 2.6466 | 33.84 | 2 | 149.1 | 4.7 | 18.8 | 6.8 |
| 1 1 3 | 2.6443 | 33.87 | 2 | 92.3 | 1.8 | 32.8 | 20.6 |
| −1 1 3 | 2.6417 | 33.91 | 2 | 68.6 | 1.0 | 36.6 | 25.6 |
| 0 1 −6 | 2.6052 | 34.40 | 2 | 82.4 | 1.4 | 15.1 | 4.3 |
| 0 2 4 | 2.5768 | 34.79 | 2 | 176.6 | 6.2 | 29.1 | 15.4 |
| 1 −1 3 | 2.5286 | 35.47 | 2 | 224.6 | 9.5 | 42.7 | 32.1 |
| 1 1 −3 | 2.5275 | 35.49 | 2 | 224.9 | 9.6 | 43.4 | 33.1 |
| 1 1 4 | 2.4932 | 35.99 | 2 | 130.3 | 3.1 | 16.3 | 4.6 |
| −1 1 4 | 2.4905 | 36.03 | 2 | 135.1 | 3.3 | 16.3 | 4.6 |
| 0 2 −3 | 2.4878 | 36.07 | 2 | 108.7 | 2.2 | 17.4 | 5.1 |
| 0 2 5 | 2.4110 | 37.26 | 2 | 94.2 | 1.5 | 20.0 | 6.4 |
| 1 −1 4 | 2.3656 | 38.01 | 2 | 75.2 | 0.9 | 29.4 | 13.4 |
| 1 1 −4 | 2.3642 | 38.03 | 2 | 69.8 | 0.8 | 30.2 | 14.2 |
| 0 0 8 | 2.3321 | 38.57 | 2 | 92.3 | 1.3 | 31.8 | 15.3 |
| 1 1 5 | 2.3283 | 38.64 | 2 | 129.0 | 2.6 | 16.3 | 4.0 |
| −1 1 5 | 2.3256 | 38.69 | 2 | 121.6 | 2.3 | 17.2 | 4.4 |
| 0 2 −4 | 2.3179 | 38.82 | 2 | 115.2 | 2.1 | 22.0 | 7.2 |
| 0 2 6 | 2.2406 | 40.22 | 2 | 141.5 | 2.9 | 56.5 | 44.7 |
| 1 −1 5 | 2.1993 | 41.00 | 2 | 150.7 | 3.1 | 55.7 | 41.9 |
| 1 1 −5 | 2.1978 | 41.03 | 2 | 146.2 | 2.9 | 56.0 | 42.3 |
| 1 1 6 | 2.1626 | 41.73 | 2 | 193.5 | 4.9 | 15.8 | 3.3 |
| −1 1 6 | 2.1601 | 41.78 | 2 | 194.9 | 5.0 | 14.4 | 2.7 |
| 1 −2 0 | 2.1525 | 41.94 | 2 | 87.4 | 1.0 | 14.2 | 2.6 |
| 0 2 −5 | 2.1496 | 42.00 | 2 | 193.0 | 4.8 | 19.3 | 4.8 |
| 1 2 2 | 2.1406 | 42.18 | 2 | 84.2 | 0.9 | 14.1 | 2.6 |
| 1 −2 1 | 2.1171 | 42.67 | 2 | 95.5 | 1.1 | 15.6 | 3.1 |
| 1 2 3 | 2.0937 | 43.17 | 2 | 84.4 | 0.9 | 14.4 | 2.6 |
| 0 0 9 | 2.0730 | 43.63 | 2 | 55.6 | 0.4 | 20.8 | 5.2 |
| 1 1 7 | 2.0043 | 45.20 | 2 | 59.0 | 0.4 | 20.3 | 4.7 |
| 0 2 −6 | 1.9902 | 45.54 | 2 | 35.3 | 0.1 | 16.6 | 3.1 |
| 0 2 8 | 1.9218 | 47.26 | 2 | 112.5 | 1.3 | 40.0 | 16.9 |
| 1 0 8 | 1.9002 | 47.83 | 2 | 59.3 | 0.3 | 16.5 | 2.8 |
| 1 0 −8 | 1.8983 | 47.88 | 2 | 35.6 | 0.1 | 15.1 | 2.4 |
| 1 −1 7 | 1.8896 | 48.11 | 2 | 25.2 | 0.1 | 19.9 | 4.1 |
| 1 1 −7 | 1.8882 | 48.15 | 2 | 35.5 | 0.1 | 25.3 | 6.5 |
| 0 0 10 | 1.8657 | 48.77 | 2 | 99.8 | 0.9 | 25.1 | 6.3 |
| 1 1 8 | 1.8577 | 48.99 | 2 | 142.0 | 1.9 | 59.0 | 34.6 |
| −1 1 8 | 1.8557 | 49.05 | 2 | 127.8 | 1.5 | 56.7 | 31.9 |
| 0 2 −7 | 1.8435 | 49.40 | 2 | 177.4 | 2.8 | 66.2 | 42.9 |
| 0 2 9 | 1.7813 | 51.24 | 2 | 112.1 | 1.0 | 47.1 | 20.5 |
| 1 −1 8 | 1.7532 | 52.13 | 2 | 137.3 | 1.5 | 51.0 | 23.3 |
| 1 0 9 | 1.7521 | 52.16 | 2 | 61.1 | 0.3 | 19.3 | 3.3 |
| 1 1 −8 | 1.7519 | 52.17 | 2 | 113.8 | 1.0 | 46.5 | 19.4 |
| 1 1 9 | 1.7243 | 53.07 | 2 | 98.0 | 0.7 | 54.9 | 26.2 |
| −1 1 9 | 1.7225 | 53.13 | 2 | 111.5 | 0.9 | 58.5 | 29.8 |
| 0 2 −8 | 1.7105 | 53.53 | 2 | 59.6 | 0.3 | 49.1 | 20.7 |
| 0 0 11 | 1.6961 | 54.02 | 2 | 117.9 | 1.0 | 37.4 | 11.9 |
| 1 3 1 | 1.6556 | 55.46 | 2 | 224.8 | 3.5 | 55.0 | 24.5 |
| −1 3 1 | 1.6550 | 55.48 | 2 | 199.3 | 2.8 | 50.2 | 20.4 |
| 0 2 10 | 1.6545 | 55.49 | 2 | 193.6 | 2.6 | 39.6 | 12.7 |
| 1 3 2 | 1.6512 | 55.61 | 2 | 108.4 | 0.8 | 27.1 | 5.9 |
| −1 3 2 | 1.6505 | 55.64 | 2 | 136.5 | 1.3 | 31.7 | 8.1 |
| 1 3 0 | 1.6470 | 55.77 | 2 | 67.2 | 0.3 | 20.6 | 3.4 |
| 1 −3 0 | 1.6465 | 55.79 | 2 | 78.3 | 0.4 | 25.3 | 5.1 |
| 2 0 0 | 1.6364 | 56.16 | 2 | 254.1 | 4.4 | 68.2 | 37.0 |
| 1 −1 9 | 1.6300 | 56.40 | 2 | 169.9 | 1.9 | 42.1 | 14.0 |
| 1 1 −9 | 1.6288 | 56.45 | 2 | 196.0 | 2.6 | 45.0 | 16.0 |
| 1 3 −1 | 1.6260 | 56.55 | 2 | 71.4 | 0.3 | 17.6 | 2.4 |
| 1 3 4 | 1.6057 | 57.33 | 2 | 45.5 | 0.1 | 25.7 | 5.1 |
| −1 3 4 | 1.6047 | 57.37 | 2 | 45.6 | 0.1 | 24.2 | 4.5 |
| 1 3 −2 | 1.5941 | 57.79 | 2 | 18.0 | 0.0 | 21.1 | 3.4 |
| 1 −3 2 | 1.5939 | 57.80 | 2 | 10.7 | 0.0 | 20.5 | 3.2 |
| 2 0 3 | 1.5829 | 58.24 | 2 | 48.8 | 0.1 | 22.3 | 3.7 |
| 2 0 −3 | 1.5821 | 58.27 | 2 | 49.1 | 0.1 | 22.8 | 3.9 |
| 1 3 5 | 1.5675 | 58.87 | 2 | 98.4 | 0.6 | 35.2 | 9.2 |
| −1 3 5 | 1.5664 | 58.91 | 2 | 106.9 | 0.7 | 36.2 | 9.7 |
| 0 0 12 | 1.5547 | 59.40 | 2 | 68.0 | 0.3 | 27.3 | 5.4 |
| 1 −3 3 | 1.5531 | 59.47 | 2 | 121.6 | 0.9 | 40.6 | 12.0 |
| 1 3 −3 | 1.5531 | 59.47 | 2 | 123.2 | 0.9 | 40.1 | 11.7 |
| 2 0 4 | 1.5446 | 59.83 | 2 | 58.5 | 0.2 | 31.2 | 7.0 |
| 2 0 −4 | 1.5436 | 59.87 | 2 | 77.0 | 0.3 | 31.0 | 6.9 |
| 1 1 −10 | 1.5184 | 60.97 | 2 | 101.4 | 0.6 | 20.4 | 2.9 |
| 1 −3 4 | 1.5053 | 61.56 | 2 | 45.7 | 0.1 | 19.0 | 2.5 |
| 2 0 5 | 1.4992 | 61.84 | 2 | 94.3 | 0.5 | 22.8 | 3.6 |
| 2 0 −5 | 1.4980 | 61.89 | 2 | 113.6 | 0.7 | 20.8 | 3.0 |
| 1 1 11 | 1.4961 | 61.98 | 2 | 32.1 | 0.1 | 44.7 | 13.6 |
| −1 1 11 | 1.4947 | 62.04 | 2 | 36.4 | 0.1 | 44.4 | 13.5 |
| 0 2 −10 | 1.4840 | 62.54 | 2 | 30.0 | 0.0 | 38.8 | 10.1 |
| 1 3 7 | 1.4703 | 63.19 | 2 | 137.3 | 1.0 | 42.5 | 12.0 |
| −1 3 7 | 1.4692 | 63.24 | 2 | 120.2 | 0.7 | 39.9 | 10.5 |
| 1 −3 5 | 1.4528 | 64.04 | 2 | 187.1 | 1.8 | 33.6 | 7.3 |
| 1 3 −5 | 1.4526 | 64.05 | 2 | 174.9 | 1.5 | 35.6 | 8.3 |
| 2 0 6 | 1.4487 | 64.24 | 2 | 127.3 | 0.8 | 41.2 | 11.0 |
| 2 0 −6 | 1.4475 | 64.30 | 2 | 125.4 | 0.8 | 47.0 | 14.3 |
| 0 2 12 | 1.4391 | 64.72 | 2 | 38.6 | 0.1 | 25.8 | 4.3 |
| 0 4 2 | 1.4384 | 64.76 | 2 | 52.3 | 0.1 | 41.3 | 11.0 |
| 0 4 1 | 1.4380 | 64.78 | 2 | 144.4 | 1.0 | 21.4 | 2.9 |
| 0 0 13 | 1.4352 | 64.92 | 2 | 61.9 | 0.2 | 35.1 | 7.9 |
| 0 4 3 | 1.4303 | 65.17 | 2 | 170.6 | 1.4 | 44.4 | 12.5 |
| 2 2 1 | 1.4227 | 65.56 | 2 | 50.5 | 0.1 | 20.4 | 2.6 |
| −2 2 1 | 1.4221 | 65.59 | 2 | 39.6 | 0.1 | 22.4 | 3.2 |
| 1 −1 11 | 1.4204 | 65.68 | 2 | 71.6 | 0.2 | 23.0 | 3.3 |
| 2 2 0 | 1.4203 | 65.69 | 2 | 127.2 | 0.8 | 52.5 | 17.3 |
| 2 −2 0 | 1.4199 | 65.71 | 2 | 135.1 | 0.9 | 54.0 | 18.4 |
| 1 1 −11 | 1.4194 | 65.73 | 2 | 85.5 | 0.3 | 23.1 | 3.3 |
| 0 4 4 | 1.4141 | 66.01 | 2 | 40.7 | 0.1 | 26.0 | 4.2 |
| 0 4 −1 | 1.4123 | 66.11 | 2 | 103.4 | 0.5 | 33.5 | 7.0 |
| 2 2 −1 | 1.4099 | 66.24 | 2 | 75.0 | 0.3 | 24.7 | 3.8 |
| 2 −2 1 | 1.4097 | 66.25 | 2 | 60.3 | 0.2 | 23.3 | 3.4 |
| 2 2 3 | 1.4030 | 66.60 | 2 | 148.4 | 1.0 | 34.1 | 7.2 |
| −2 2 3 | 1.4020 | 66.65 | 2 | 139.3 | 0.9 | 32.9 | 6.7 |
| 1 1 12 | 1.3995 | 66.79 | 2 | 152.7 | 1.1 | 31.2 | 6.0 |
| −1 1 12 | 1.3983 | 66.86 | 2 | 164.8 | 1.2 | 31.5 | 6.1 |
| 2 2 −2 | 1.3918 | 67.21 | 2 | 97.6 | 0.4 | 21.1 | 2.7 |
| 0 4 −2 | 1.3883 | 67.40 | 2 | 139.2 | 0.9 | 27.9 | 4.7 |
| 0 2 −11 | 1.3883 | 67.40 | 2 | 129.9 | 0.8 | 31.2 | 5.9 |
| 2 2 4 | 1.3819 | 67.75 | 2 | 114.4 | 0.6 | 26.9 | 4.4 |
| −2 2 4 | 1.3808 | 67.81 | 2 | 129.4 | 0.7 | 24.6 | 3.6 |
| 1 3 9 | 1.3594 | 69.03 | 2 | 35.6 | 0.1 | 22.6 | 3.0 |
| −1 3 9 | 1.3584 | 69.09 | 2 | 47.3 | 0.1 | 28.7 | 4.8 |
| 0 4 −3 | 1.3582 | 69.10 | 2 | 55.5 | 0.1 | 26.3 | 4.1 |
| 2 2 5 | 1.3546 | 69.31 | 2 | 78.4 | 0.3 | 21.9 | 2.8 |

### Limits

As a test, six supercells were drawn from the harmonic phonons' own distribution of displacements, with zero-point motion. This is the rms force that the harmonic constants miss in them, as a share of the whole, at the first of 100, 300 and 600 K where it passes 40%. The test's supercell is smaller than the phonons', and has harmonic constants of its own. A large share need not shift an element's mean frequency much.

| T (K) | All atoms of S1686 | H | N | Mn | Sn |
| --- | --- | --- | --- | --- | --- |
| 100 | 85% | 44% | 89% | 26% | 26% |

Texture, absorption, anomalous scattering and diffuse scattering are left out. The peaks' angles have no error bar, since the learned potential's relaxed structure is too far from DFT's for their lines to be compared. No thermal expansion could be calculated for S1686, so its cell is the static one, and a warm sample's lines would shift. The neutron pattern is the nuclei's alone, with no magnetic lines. For these phonons DFT's structure of S1686 was relaxed afresh in the learned potential, which changed it by 1.5% in volume and up to 0.45 Å in an atom's place. Only the thermal motion and expansion come from the result, which can differ from the search's structure too. With the force constants interpolated between the supercell's own wave vectors, S1686 has imaginary modes down to 0.37i THz, which are left out of any sum that meets them. At q = (1/2, 1/2, 0) in the conventional cell's reciprocal axes, interpolation gives 0.37i THz, and a supercell that holds that wave vector gives 0.36i THz. So the structure may distort when cold, and values that hang on the lowest modes are unsure. In S1686 85% of the rms force at 100 K isn't harmonic, so its values at that temperature and above are rough. No separate long-range electric term is added to the phonons, so the splitting of longitudinal from transverse optical modes is missing at Γ and rough near it. Ordinary hydrogen gives neutrons a large incoherent background, and the deuteride's strengths would differ. Fluorescence from Mn would raise the background at this wavelength (copper Kα₁).

## Local structure and the atoms' vibrations of polymorph S1686

The phonons here are calculated in the learned interatomic potential that was used for the structure search.

Total scattering and X-ray absorption fine structure see distances between atoms, blurred by vibration. Neighbours tend to move together, so the blur is less than their separate motions would give. For two atoms joined by the unit vector d, the mean square relative displacement is σ² = d·U₁·d + d·U₂·d − 2⟨(d·u₁)(d·u₂)⟩, where U is an atom's own mean square displacement and the last term is summed over all the phonons with their phases.

### Polymorph S1686

The phonons are the learned potential's, from a supercell of 2232 atoms and a mesh of 22×12×4 wave vectors. Distances are those of its static structure, with no thermal expansion.

#### Near contacts

Each row is a set of contacts that symmetry makes equal, in the first shell of its two elements. Two elements are listed if their shortest distance is within 1.25 times the larger of their nearest-neighbour distances. A shell ends at the widest gap in their distances that begins within 1.35 times the shortest. σ² is in Å². The last column is the share of the two atoms' separate motion at 300 K that their moving together removes.

| Pair | Length (Å) | In the primitive cell | σ² at 20 K | σ² at 100 K | σ² at 200 K | σ² at 300 K | σ² at 450 K | σ² at 600 K | Correlation |
| --- | --- | --- | --- | --- | --- | --- | --- | --- | --- |
| H–N | 1.019 | 1 | 0.0052 | 0.0052 | 0.0052 | 0.0052 | 0.0052 | 0.0052 | 92% |
| H–N | 1.021 | 1 | 0.0052 | 0.0052 | 0.0052 | 0.0052 | 0.0052 | 0.0052 | 93% |
| N–N | 1.099 | 1 | 0.0010 | 0.0010 | 0.0010 | 0.0010 | 0.0010 | 0.0010 | 100% |
| Mn–N | 1.988 | 1 | 0.0038 | 0.0039 | 0.0046 | 0.0057 | 0.0076 | 0.0096 | 82% |
| Mn–N | 1.991 | 1 | 0.0039 | 0.0040 | 0.0047 | 0.0058 | 0.0078 | 0.0100 | 82% |
| Mn–N | 2.001 | 1 | 0.0038 | 0.0039 | 0.0046 | 0.0056 | 0.0075 | 0.0095 | 82% |
| Mn–N | 2.001 | 1 | 0.0039 | 0.0041 | 0.0049 | 0.0062 | 0.0083 | 0.0106 | 82% |
| Mn–N | 2.002 | 1 | 0.0039 | 0.0040 | 0.0047 | 0.0058 | 0.0078 | 0.0100 | 82% |
| Mn–N | 2.008 | 1 | 0.0039 | 0.0041 | 0.0049 | 0.0061 | 0.0082 | 0.0104 | 83% |
| Sn–N | 2.140 | 1 | 0.0031 | 0.0032 | 0.0036 | 0.0043 | 0.0057 | 0.0072 | 90% |
| Sn–N | 2.146 | 1 | 0.0032 | 0.0032 | 0.0037 | 0.0044 | 0.0058 | 0.0074 | 88% |
| Sn–N | 2.180 | 2 | 0.0030 | 0.0031 | 0.0035 | 0.0042 | 0.0055 | 0.0069 | 86% |
| Sn–N | 2.180 | 1 | 0.0030 | 0.0031 | 0.0035 | 0.0043 | 0.0056 | 0.0071 | 86% |
| Sn–N | 2.181 | 1 | 0.0030 | 0.0031 | 0.0035 | 0.0043 | 0.0056 | 0.0071 | 86% |
| Sn–N | 2.186 | 1 | 0.0030 | 0.0031 | 0.0035 | 0.0043 | 0.0056 | 0.0071 | 85% |
| Sn–N | 2.187 | 1 | 0.0031 | 0.0032 | 0.0036 | 0.0043 | 0.0057 | 0.0072 | 85% |

Where a shell is narrow, a measurement sees its thermal σ² and the static variance of its lengths added together. By kind, and split at any gap of over 0.2 Å, these are:

| Pair | Contacts in the primitive cell | Mean length (Å) | Static variance (Å²) | Thermal σ² at 20 K (Å²) | At 300 K | Range of lengths (Å) | Range of σ² at 300 K |
| --- | --- | --- | --- | --- | --- | --- | --- |
| H–N | 2 | 1.020 | 0.0000 | 0.0052 | 0.0052 | 1.019 to 1.021 | 0.0052 to 0.0052 |
| N–N | 1 | 1.099 | 0.0000 | 0.0010 | 0.0010 | 1.099 to 1.099 | 0.0010 to 0.0010 |
| Mn–N | 6 | 1.998 | 0.0000 | 0.0039 | 0.0059 | 1.988 to 2.008 | 0.0056 to 0.0062 |
| Sn–N | 8 | 2.173 | 0.0003 | 0.0031 | 0.0043 | 2.140 to 2.187 | 0.0042 to 0.0044 |

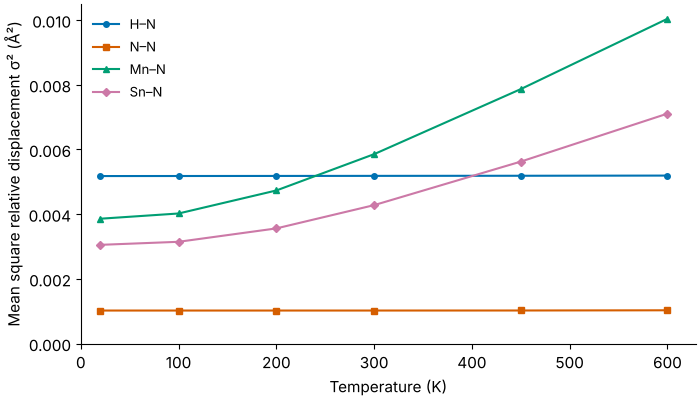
The mean σ² of each kind of near contact in S1686. A stiff bond has a small value that rises slowly.

#### Pair distribution

Every pair within 13.5 Å adds a Gaussian of variance σ² at its distance. With ρᵢⱼ(r) the pairs of two elements per Å and per atom, each counted from both of its atoms, ρ the atoms per Å³ and w an element's weight, G(r) = Σ wᵢ·wⱼ·ρᵢⱼ(r)/(⟨w⟩²·r) − 4πr·ρ. Here ρ = 1/19.819. For X-rays w is taken as the atomic number, and for neutrons it is the natural element's scattering length in pymatgen's table. That length is negative for H and Mn, whose pairs with the other elements give negative peaks. At 300 K, in 1/Å²:

| r (Å) | X-rays | neutrons |
| --- | --- | --- |
| 1.20 | −0.76 | −0.80 |
| 1.30 | −0.82 | −0.83 |
| 1.40 | −0.89 | −0.89 |
| 1.50 | −0.95 | −0.96 |
| 1.60 | −1.01 | −1.03 |
| 1.70 | −1.08 | −1.10 |
| 1.80 | −1.12 | −1.26 |
| 1.90 | −1.02 | −2.33 |
| 2.00 | −0.81 | −3.43 |
| 2.10 | −0.52 | 0.85 |
| 2.20 | −0.35 | 3.51 |
| 2.30 | −1.27 | −0.64 |
| 2.40 | −1.51 | −1.56 |
| 2.50 | −1.56 | −1.63 |
| 2.60 | −1.58 | −1.77 |
| 2.70 | −1.46 | −2.01 |
| 2.80 | −0.84 | −2.06 |
| 2.90 | 0.69 | −1.40 |
| 3.00 | 2.13 | −0.26 |
| 3.10 | 3.00 | 1.37 |
| 3.20 | 5.04 | 4.13 |
| 3.30 | 6.30 | 5.40 |
| 3.40 | 3.91 | 3.07 |
| 3.50 | 0.95 | 0.56 |
| 3.60 | −0.41 | −0.26 |
| 3.70 | −0.58 | 0.02 |
| 3.80 | −0.14 | 1.13 |
| 3.90 | 0.31 | 2.32 |
| 4.00 | 0.17 | 2.10 |
| 4.10 | −0.48 | 0.58 |
| 4.20 | −1.06 | −0.79 |
| 4.30 | −1.27 | −1.45 |
| 4.40 | −1.17 | −1.64 |
| 4.50 | −0.92 | −1.62 |
| 4.60 | −0.69 | −1.54 |
| 4.70 | −0.68 | −1.44 |
| 4.80 | −0.87 | −1.47 |
| 4.90 | −1.03 | −1.59 |
| 5.00 | −0.91 | −1.25 |
| 5.10 | −0.62 | −0.37 |
| 5.20 | −0.53 | −0.34 |
| 5.30 | −0.48 | −1.11 |
| 5.40 | −0.05 | −1.19 |
| 5.50 | 0.86 | −0.24 |
| 5.60 | 2.19 | 1.36 |
| 5.70 | 2.91 | 2.38 |
| 5.80 | 2.09 | 2.02 |
| 5.90 | 0.79 | 1.31 |
| 6.00 | 0.10 | 1.07 |
| 6.10 | −0.10 | 0.87 |
| 6.20 | −0.18 | 0.38 |
| 6.30 | −0.10 | −0.04 |
| 6.40 | 0.40 | 0.26 |
| 6.50 | 1.23 | 1.24 |
| 6.60 | 1.45 | 1.72 |
| 6.70 | 0.60 | 1.05 |
| 6.80 | −0.30 | 0.29 |
| 6.90 | −0.56 | −0.03 |
| 7.00 | −0.47 | −0.46 |
| 7.10 | −0.31 | −0.92 |
| 7.20 | −0.17 | −0.80 |
| 7.30 | −0.12 | −0.14 |
| 7.40 | −0.21 | 0.53 |
| 7.50 | −0.39 | 0.83 |
| 7.60 | −0.62 | 0.67 |
| 7.70 | −0.94 | 0.07 |
| 7.80 | −1.36 | −0.73 |
| 7.90 | −1.68 | −1.34 |
| 8.00 | −1.80 | −1.78 |

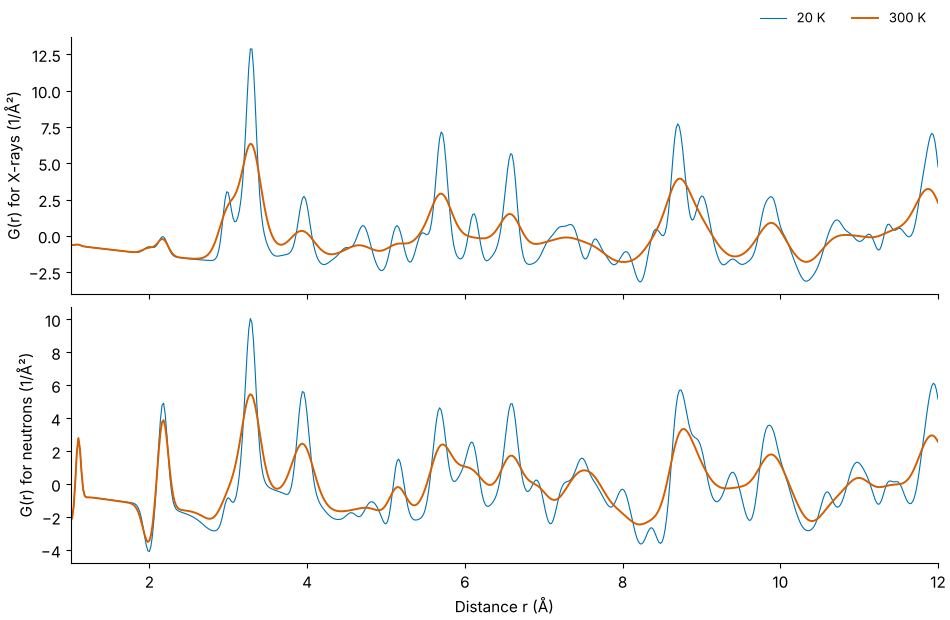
The reduced pair distribution function of S1686 at 20 and 300 K, weighted for X-rays and for neutrons. The peaks' widths come from harmonic vibration alone, with no instrument's blur.

#### Kinetic energies and isotopes

An atom's kinetic energy K is half of its share of every mode's energy, and its mean force constant is its mass times its mean square angular frequency. K exceeds the classical 3kT/2 by an amount that, when hot, goes as the force constant over the mass, so among one element's sites the stiffest draws the heavy isotopes most. Modes too soft to count elsewhere are given their classical energy here. For a nominal isotope one unit heavier than the element's mean mass m, whether or not it has one, ln β = (K/kT − 3/2)/(m + 1), to first order in the mass. For the first site below at 300 K that is (149.881/25.852 − 1.5)/(1.01 + 1) = 2140.27×10⁻³. Between two phases at equilibrium the difference of their 1000 ln β is the vibrational part of the fractionation, per thousand. In the heaviest elements the nucleus's size matters more.

| Element | Atoms | Nearest neighbour (Å) | K at 20 K (meV) | K at 300 K | K at 600 K | Force constant (N/m) | 1000 ln β at 300 K | At 600 K |
| --- | --- | --- | --- | --- | --- | --- | --- | --- |
| H | 1 | 1.019 | 146.284 | 149.881 | 166.895 | 245 | 2140.27 | 860.51 |
| H | 1 | 1.021 | 146.781 | 150.210 | 166.907 | 243 | 2146.60 | 860.62 |
| N | 1 | 1.099 | 42.289 | 69.224 | 101.606 | 768 | 78.48 | 31.00 |
| N | 1 | 1.019 | 48.076 | 59.864 | 91.002 | 405 | 54.35 | 17.33 |
| N | 1 | 1.988 | 36.535 | 50.480 | 83.726 | 140 | 30.16 | 7.95 |
| N | 1 | 1.099 | 41.844 | 69.143 | 101.557 | 767 | 78.27 | 30.93 |
| N | 1 | 1.021 | 47.966 | 59.806 | 90.969 | 403 | 54.20 | 17.29 |
| N | 1 | 2.001 | 36.215 | 50.247 | 83.595 | 137 | 29.56 | 7.78 |
| Mn | 1 | 1.988 | 15.714 | 41.710 | 79.073 | 134 | 2.03 | 0.52 |
| Mn | 1 | 2.001 | 15.698 | 41.651 | 79.039 | 131 | 1.99 | 0.51 |
| Sn | 1 | 2.975 | 6.892 | 39.277 | 77.807 | 47 | 0.16 | 0.04 |
| Sn | 1 | 2.180 | 11.715 | 40.681 | 78.546 | 189 | 0.61 | 0.16 |
| Sn | 1 | 2.146 | 8.115 | 39.575 | 77.962 | 77 | 0.26 | 0.07 |
| Sn | 1 | 2.954 | 8.069 | 39.416 | 77.876 | 60 | 0.21 | 0.05 |
| Sn | 1 | 2.979 | 7.634 | 39.368 | 77.852 | 56 | 0.19 | 0.05 |
| Sn | 1 | 2.180 | 11.772 | 40.688 | 78.550 | 190 | 0.62 | 0.16 |
| Sn | 1 | 2.140 | 8.111 | 39.584 | 77.967 | 78 | 0.26 | 0.07 |
| Sn | 1 | 2.975 | 7.119 | 39.274 | 77.805 | 47 | 0.16 | 0.04 |

### Limits

As a test, six supercells were drawn from the harmonic phonons' own distribution of displacements, with zero-point motion. This is the rms force that the harmonic constants miss in them, as a share of the whole, at the first of 100, 300 and 600 K where it passes 40%. The test's supercell is smaller than the phonons', and has harmonic constants of its own. A large share need not shift an element's mean frequency much.

| T (K) | All atoms of S1686 | H | N | Mn | Sn |
| --- | --- | --- | --- | --- | --- |
| 100 | 85% | 44% | 89% | 26% | 26% |

The motion is harmonic, so the peaks are symmetric. These values have no error bar of their own. For these phonons DFT's structure of S1686 was relaxed afresh in the learned potential, which changed it by 1.5% in volume and up to 0.45 Å in an atom's place. The phonons are those of the result, which can differ from the search's structure too. With the force constants interpolated between the supercell's own wave vectors, S1686 has imaginary modes down to 0.37i THz, which are left out of any sum that meets them. At q = (1/2, 1/2, 0) in the conventional cell's reciprocal axes, interpolation gives 0.37i THz, and a supercell that holds that wave vector gives 0.36i THz. So the structure may distort when cold, and values that hang on the lowest modes are unsure. The potential has no spins, so magnetic order, its heat capacity and its coupling to the lattice are left out. In S1686 85% of the rms force at 100 K isn't harmonic, so its values at that temperature and above are rough. No separate long-range electric term is added to the phonons, so the splitting of longitudinal from transverse optical modes is missing at Γ and rough near it. Hydrogen's ln β is rough, since it is first order in a mass that doubles.

